# Simulated properties of KRb4Mg9Au4H27, polymorph S5

The nominal charges in KRb4Mg9Au4H27 are K +1, Rb +1, Mg +2, Au +1 and H -1. A structure search gave the polymorphs and their orderings their names. “The learned potential” is the interatomic potential of that search. Our DFT code, like VASP, is a plane-wave DFT code. These logs supplement a report on the compound, whose other calculations supply the inputs that aren't derived here.

S5, an ordered state, as relaxed in r²SCAN+rVV10 with no U, in fractional coordinates:
P1; a 8.757, b 9.425, c 9.615, α 106.6, β 117.1, γ 91.0
K 0.672 0.736 0.937
Rb 0.855 0.576 0.305
Rb 0.145 0.756 0.883
Rb 0.498 0.918 0.588
Rb 0.300 0.558 0.195
Mg 0.533 0.159 0.002
Mg 0.868 0.158 0.002
Mg 0.197 0.156 0.995
Mg 0.596 0.320 0.787
Mg 0.924 0.311 0.778
Mg 0.258 0.311 0.778
Mg 0.568 0.233 0.390
Mg 0.885 0.139 0.377
Mg 0.223 0.230 0.391
H 0.713 0.311 0.020
H 0.667 0.207 0.241
H 0.674 0.023 0.954
H 0.042 0.306 0.014
H 0.208 0.438 0.389
H 0.016 0.023 0.969
H 0.376 0.307 0.014
H 0.772 0.742 0.716
H 0.349 0.026 0.970
H 0.777 0.452 0.811
H 0.994 0.701 0.115
H 0.751 0.172 0.774
H 0.116 0.449 0.824
H 0.349 0.739 0.715
H 0.083 0.166 0.768
H 0.442 0.452 0.809
H 0.542 0.698 0.127
H 0.423 0.171 0.773
H 0.829 0.930 0.302
H 0.581 0.441 0.390
H 0.815 0.252 0.539
H 0.975 0.197 0.240
H 0.207 0.026 0.400
H 0.123 0.249 0.538
H 0.319 0.217 0.241
H 0.567 0.024 0.380
H 0.471 0.249 0.541
Au 0.290 0.583 0.562
Au 0.676 0.586 0.563
Au 0.584 0.870 0.254
Au 0.089 0.867 0.252
K has 8 H at 2.64–3.07 Å; Rb has 6 to 8 H at 2.75–3.35 Å (uncounted ones from 3.35); Mg has 5 or 6 H at 1.86–2.04 Å; Au has 2 H at 1.62–1.67 Å.
By those neighbours, no two K share an anion; the Rb polyhedra share corners and edges with one another and form chains; the Mg polyhedra share corners and edges with one another and form sheets; no two Au share an anion. All the bonds between cations and anions together form a three-dimensional network.

S2, an ordered state of polymorph S5, as relaxed in r²SCAN+rVV10 with no U, in fractional coordinates:
P1; a 8.759, b 9.425, c 9.620, α 71.9, β 62.9, γ 88.0
K 0.502 0.111 0.582
Rb 0.061 0.153 0.466
Rb 0.875 0.303 0.828
Rb 0.706 0.481 0.176
Rb 0.346 0.316 0.896
Mg 0.468 0.876 0.993
Mg 0.134 0.876 0.992
Mg 0.804 0.885 0.985
Mg 0.414 0.718 0.779
Mg 0.085 0.727 0.768
Mg 0.751 0.727 0.767
Mg 0.437 0.796 0.384
Mg 0.110 0.703 0.393
Mg 0.782 0.791 0.382
H 0.301 0.730 0.004
H 0.110 0.496 0.459
H 0.320 0.013 0.945
H 0.966 0.736 0.998
H 0.810 0.588 0.367
H 0.978 0.015 0.963
H 0.640 0.738 0.995
H 0.218 0.258 0.638
H 0.644 0.017 0.961
H 0.236 0.590 0.805
H 0.979 0.293 0.070
H 0.254 0.872 0.756
H 0.898 0.593 0.817
H 0.700 0.258 0.656
H 0.921 0.880 0.749
H 0.573 0.585 0.806
H 0.539 0.303 0.072
H 0.585 0.871 0.756
H 0.340 0.817 0.233
H 0.441 0.587 0.395
H 0.190 0.769 0.530
H 0.029 0.813 0.234
H 0.777 0.996 0.396
H 0.880 0.755 0.532
H 0.684 0.816 0.231
H 0.421 0.001 0.396
H 0.536 0.775 0.534
Au 0.752 0.425 0.519
Au 0.302 0.431 0.514
Au 0.490 0.147 0.224
Au 0.878 0.139 0.224
K has 7 H at 2.66–2.93 Å; Rb has 6 to 8 H at 2.71–3.35 Å (uncounted ones from 3.34); Mg has 5 or 6 H at 1.85–2.05 Å; Au has 2 H at 1.62–1.67 Å.
By those neighbours, no two K share an anion; the Rb polyhedra share corners, edges and faces with one another and form chains; the Mg polyhedra share corners and edges with one another and form sheets; no two Au share an anion. All the bonds between cations and anions together form a three-dimensional network.

A calculation below may use another cell or other axes, or relax the structure again.

## Charges and bonding of KRb4Mg9Au4H27 in polymorph S5

It is one ordered structure, in space group P1.

Bader's analysis divides space at the surfaces across which the electron density has no gradient, so that each nucleus has a basin. The basins were found in the density of all electrons, rebuilt from the projector-augmented waves, with the weights of Yu and Trinkle in critic2. The smooth valence density was then added up in them, since a grid can't resolve the cusps at the nuclei.

The cell has 45 atoms, and these vectors in Å, which fix the axes x, y and z and all fractional coordinates: a₁ = (8.7574, 0.0043, 0.0021); a₂ = (-0.1623, 9.4233, 0.0048); a₃ = (-4.3772, -2.8205, 8.0830). The density is that of r²SCAN+rVV10 in VASP at 600 eV, on a 2×2×2 mesh of k-points, and is tabulated on a grid of 150×160×162 points.

```
       N       E                     dE             d eps       ncg     rms          rms(c)
DAV:   1     0.210442825902E+04    0.21044E+04   -0.78456E+04  2224   0.143E+03
DAV:   2     0.712658002787E+02   -0.20332E+04   -0.18599E+04  2728   0.530E+02
DAV:   3    -0.421569373102E+03   -0.49284E+03   -0.47131E+03  3656   0.335E+02
DAV:   4    -0.480314372751E+03   -0.58745E+02   -0.57968E+02  3584   0.159E+02
DAV:   5    -0.485852226770E+03   -0.55379E+01   -0.55257E+01  3584   0.411E+01
DAV:   6    -0.487021775907E+03   -0.11695E+01   -0.11689E+01  3768   0.130E+01    0.190E+02
DAV:   7    -0.419565612889E+03    0.67456E+02   -0.18475E+01  3264   0.358E+01    0.934E+01
DAV:   8    -0.415906095005E+03    0.36595E+01   -0.48765E+00  3968   0.122E+01    0.260E+01
DAV:   9    -0.414766237618E+03    0.11399E+01   -0.97161E-01  3920   0.582E+00    0.220E+01
DAV:  10    -0.409769233100E+03    0.49970E+01   -0.86316E+00  3776   0.245E+01    0.155E+01
DAV:  11    -0.409193717636E+03    0.57552E+00   -0.42129E+00  3616   0.932E+00    0.153E+01
DAV:  12    -0.408628398964E+03    0.56532E+00   -0.16807E+00  3584   0.137E+01    0.365E+00
DAV:  13    -0.408459430521E+03    0.16897E+00   -0.56602E-01  3320   0.530E+00    0.153E+00
DAV:  14    -0.408495341426E+03   -0.35911E-01   -0.21942E-01  3776   0.213E+00    0.201E+00
DAV:  15    -0.408485413422E+03    0.99280E-02   -0.24643E-02  3648   0.141E+00    0.185E+00
DAV:  16    -0.408491928589E+03   -0.65152E-02   -0.37874E-02  3488   0.131E+00    0.164E+00
DAV:  17    -0.408491518025E+03    0.41056E-03   -0.12991E-02  3752   0.836E-01    0.790E-01
DAV:  18    -0.408489253614E+03    0.22644E-02   -0.39273E-03  3864   0.422E-01    0.561E-01
DAV:  19    -0.408489449890E+03   -0.19628E-03   -0.20710E-03  3456   0.410E-01    0.290E-01
DAV:  20    -0.408489541251E+03   -0.91360E-04   -0.69124E-04  3600   0.130E-01    0.241E-01
DAV:  21    -0.408489381925E+03    0.15933E-03   -0.30146E-04  3376   0.171E-01    0.142E-01
DAV:  22    -0.408489275911E+03    0.10601E-03   -0.47639E-04  3416   0.191E-01    0.714E-02
DAV:  23    -0.408489281581E+03   -0.56701E-05   -0.92316E-05  2632   0.495E-02
   1 F= -.40848928E+03 E0= -.40848928E+03  d E =-.520728E-18
```

This is critic2's table, with the atoms in order of atomic number. Volumes are in bohr³, each of 0.14818 Å³. The last column has the valence electrons in each basin, and the columns cp, ncp and mult, which label the sites, aren't used. Nor are Pop and Lap, the sums of the whole density and its Laplacian, which the cusps spoil.

```
* Integrated atomic properties
# Integrable properties 1 to 4
# Id   cp   ncp   Name  Z   mult     Volume            Pop             Lap          electrons
  1    1    1      H    1   --   9.17731712E+01  1.83325015E+00  3.40633281E-02  1.81675511E+00
  2    2    2      H    1   --   8.86504045E+01  1.83872655E+00 -4.25020952E-01  1.81972170E+00
  3    3    3      H    1   --   9.54106991E+01  1.80744308E+00 -1.35457178E+00  1.79133144E+00
  4    4    4      H    1   --   8.67858293E+01  1.83024966E+00  3.67319306E-01  1.81300483E+00
  5    5    5      H    1   --   5.94708697E+01  1.38542061E+00  2.37277814E-01  1.37948618E+00
  6    6    6      H    1   --   1.04152206E+02  1.79961983E+00  7.33103466E-01  1.78288085E+00
  7    7    7      H    1   --   8.74827041E+01  1.83059528E+00  1.12050515E-01  1.81352978E+00
  8    8    8      H    1   --   7.16160833E+01  1.24924449E+00  1.73940939E+00  1.24959508E+00
  9    9    9      H    1   --   1.04035512E+02  1.80162002E+00  1.09326833E-01  1.78447701E+00
  10   10   10     H    1   --   9.73552252E+01  1.78437337E+00  4.17088802E-02  1.76849689E+00
  11   11   11     H    1   --   6.80049087E+01  1.27056598E+00  9.46845001E-02  1.27098997E+00
  12   12   12     H    1   --   8.55934005E+01  1.82962986E+00  9.71706641E-02  1.81126416E+00
  13   13   13     H    1   --   1.01382669E+02  1.80583200E+00  6.05975752E-01  1.79005638E+00
  14   14   14     H    1   --   7.29056340E+01  1.25273040E+00  7.15269183E-01  1.25310691E+00
  15   15   15     H    1   --   1.13348092E+02  1.83207663E+00  5.79384875E-02  1.81323910E+00
  16   16   16     H    1   --   9.67530151E+01  1.78420202E+00 -1.20770401E-01  1.76829863E+00
  17   17   17     H    1   --   6.91740500E+01  1.28168297E+00  1.89853983E+00  1.28219125E+00
  18   18   18     H    1   --   8.75668038E+01  1.82963494E+00  7.80360522E-02  1.81133980E+00
  19   19   19     H    1   --   8.94842595E+01  1.55298792E+00  2.88512712E+00  1.54357148E+00
  20   20   20     H    1   --   5.89378245E+01  1.38714847E+00 -3.64355632E-01  1.38116533E+00
  21   21   21     H    1   --   9.13982683E+01  1.83791389E+00 -4.77704501E-01  1.81809438E+00
  22   22   22     H    1   --   8.85438060E+01  1.83868176E+00 -7.54143579E-01  1.81950682E+00
  23   23   23     H    1   --   5.99004629E+01  1.39570859E+00  1.45661583E-01  1.38986892E+00
  24   24   24     H    1   --   9.07425203E+01  1.83553003E+00 -8.04098215E-01  1.81582792E+00
  25   25   25     H    1   --   8.77534118E+01  1.83319377E+00 -1.31122128E+00  1.81454131E+00
  26   26   26     H    1   --   6.03441264E+01  1.41626821E+00  4.74808828E-01  1.41027679E+00
  27   27   27     H    1   --   8.34881073E+01  1.83137436E+00 -1.23328177E+00  1.81272143E+00
  28   28   28     Mg   12  --   4.11922469E+01  1.03055974E+01  5.17813340E-02  3.92092408E-01
  29   29   29     Mg   12  --   4.12281878E+01  1.03690818E+01 -2.64640858E-01  3.93021919E-01
  30   30   30     Mg   12  --   4.10626872E+01  1.03546642E+01 -3.22864644E-01  3.98605092E-01
  31   31   31     Mg   12  --   4.11172197E+01  1.03136156E+01 -5.06990232E-01  3.98131336E-01
  32   32   32     Mg   12  --   4.13322061E+01  1.03165661E+01 -4.08382730E-02  3.90547392E-01
  33   33   33     Mg   12  --   4.13853451E+01  1.03283576E+01 -2.93108550E-01  3.89775130E-01
  34   34   34     Mg   12  --   4.10070466E+01  1.03957413E+01  2.09112890E+00  3.74822796E-01
  35   35   35     Mg   12  --   4.70421217E+01  1.04256502E+01  4.98869121E-02  3.87869671E-01
  36   36   36     Mg   12  --   4.10503269E+01  1.03165881E+01  1.77892888E+00  3.72930476E-01
  37   37   37     K    19  --   1.39338616E+02  1.86027254E+01 -2.48317722E+00  8.18240360E+00
  38   38   38     Rb   37  --   2.11812933E+02  3.55638831E+01 -9.75863061E-01  8.16025232E+00
  39   39   39     Rb   37  --   2.01432810E+02  3.89841053E+01 -8.62312486E+00  8.17558586E+00
  40   40   40     Rb   37  --   1.79303968E+02  3.52978303E+01 -1.33057255E+00  8.19468693E+00
  41   41   41     Rb   37  --   1.75636320E+02  3.49317287E+01 -7.19603818E-01  8.20439181E+00
  42   42   42     Au   79  --   2.31198594E+02  7.63696552E+01 -2.21371412E-01  1.92243110E+01
  43   43   43     Au   79  --   2.31857291E+02  7.69430015E+01  3.36684165E+00  1.92242640E+01
  44   44   44     Au   79  --   2.29698867E+02  7.74378182E+01 -5.32659587E+00  1.92669802E+01
  45   45   45     Au   79  --   2.34076418E+02  7.63291353E+01  1.01878802E+01  1.92439882E+01
------------------------------------------------------------------------------------------------
  Sum                            4.50282727E+03  6.08561450E+02 -4.99795760E-11  1.66000000E+02
```

critic2 took 16.9 s, reading the grids included, with 16 threads (AMD EPYC).

The basins hold 166.000 of the cell's 166 valence electrons, and fill 667.25 of its 667.25 Å³. An atom's charge is the valence count that the calculation gives it, less the electrons N in its basin. Its radius is that of a sphere of the basin's volume.

| Site | Atoms | Fractional position | Valence | N | Charge (e) | Volume (Å³) | Radius (Å) |
| --- | --- | --- | --- | --- | --- | --- | --- |
| K | 1 | 0.672 0.736 0.937 | 9 | 8.182 | +0.818 | 20.65 | 1.70 |
| Rb1 | 1 | 0.855 0.576 0.305 | 9 | 8.160 | +0.840 | 31.39 | 1.96 |
| Rb2 | 1 | 0.145 0.756 0.883 | 9 | 8.176 | +0.824 | 29.85 | 1.92 |
| Rb3 | 1 | 0.498 0.918 0.588 | 9 | 8.195 | +0.805 | 26.57 | 1.85 |
| Rb4 | 1 | 0.300 0.558 0.195 | 9 | 8.204 | +0.796 | 26.03 | 1.84 |
| Mg1 | 1 | 0.533 0.159 0.002 | 2 | 0.392 | +1.608 | 6.10 | 1.13 |
| Mg2 | 1 | 0.868 0.158 0.002 | 2 | 0.393 | +1.607 | 6.11 | 1.13 |
| Mg3 | 1 | 0.197 0.156 0.995 | 2 | 0.399 | +1.601 | 6.08 | 1.13 |
| Mg4 | 1 | 0.596 0.320 0.787 | 2 | 0.398 | +1.602 | 6.09 | 1.13 |
| Mg5 | 1 | 0.924 0.311 0.778 | 2 | 0.391 | +1.609 | 6.12 | 1.14 |
| Mg6 | 1 | 0.258 0.311 0.778 | 2 | 0.390 | +1.610 | 6.13 | 1.14 |
| Mg7 | 1 | 0.568 0.233 0.390 | 2 | 0.375 | +1.625 | 6.08 | 1.13 |
| Mg8 | 1 | 0.885 0.139 0.377 | 2 | 0.388 | +1.612 | 6.97 | 1.19 |
| Mg9 | 1 | 0.223 0.230 0.391 | 2 | 0.373 | +1.627 | 6.08 | 1.13 |
| H1 | 1 | 0.713 0.311 0.020 | 1 | 1.817 | -0.817 | 13.60 | 1.48 |
| H2 | 1 | 0.667 0.207 0.241 | 1 | 1.820 | -0.820 | 13.14 | 1.46 |
| H3 | 1 | 0.674 0.023 0.954 | 1 | 1.791 | -0.791 | 14.14 | 1.50 |
| H4 | 1 | 0.042 0.306 0.014 | 1 | 1.813 | -0.813 | 12.86 | 1.45 |
| H5 | 1 | 0.208 0.438 0.389 | 1 | 1.379 | -0.379 | 8.81 | 1.28 |
| H6 | 1 | 0.016 0.023 0.969 | 1 | 1.783 | -0.783 | 15.43 | 1.54 |
| H7 | 1 | 0.376 0.307 0.014 | 1 | 1.813 | -0.813 | 12.96 | 1.46 |
| H8 | 1 | 0.772 0.742 0.716 | 1 | 1.250 | -0.250 | 10.61 | 1.36 |
| H9 | 1 | 0.349 0.026 0.970 | 1 | 1.784 | -0.784 | 15.42 | 1.54 |
| H10 | 1 | 0.777 0.452 0.811 | 1 | 1.768 | -0.768 | 14.43 | 1.51 |
| H11 | 1 | 0.994 0.701 0.115 | 1 | 1.271 | -0.271 | 10.08 | 1.34 |
| H12 | 1 | 0.751 0.172 0.774 | 1 | 1.811 | -0.811 | 12.68 | 1.45 |
| H13 | 1 | 0.116 0.449 0.824 | 1 | 1.790 | -0.790 | 15.02 | 1.53 |
| H14 | 1 | 0.349 0.739 0.715 | 1 | 1.253 | -0.253 | 10.80 | 1.37 |
| H15 | 1 | 0.083 0.166 0.768 | 1 | 1.813 | -0.813 | 16.80 | 1.59 |
| H16 | 1 | 0.442 0.452 0.809 | 1 | 1.768 | -0.768 | 14.34 | 1.51 |
| H17 | 1 | 0.542 0.698 0.127 | 1 | 1.282 | -0.282 | 10.25 | 1.35 |
| H18 | 1 | 0.423 0.171 0.773 | 1 | 1.811 | -0.811 | 12.98 | 1.46 |
| H19 | 1 | 0.829 0.930 0.302 | 1 | 1.544 | -0.544 | 13.26 | 1.47 |
| H20 | 1 | 0.581 0.441 0.390 | 1 | 1.381 | -0.381 | 8.73 | 1.28 |
| H21 | 1 | 0.815 0.252 0.539 | 1 | 1.818 | -0.818 | 13.54 | 1.48 |
| H22 | 1 | 0.975 0.197 0.240 | 1 | 1.819 | -0.819 | 13.12 | 1.46 |
| H23 | 1 | 0.207 0.025 0.400 | 1 | 1.390 | -0.390 | 8.88 | 1.28 |
| H24 | 1 | 0.123 0.249 0.538 | 1 | 1.816 | -0.816 | 13.45 | 1.48 |
| H25 | 1 | 0.319 0.217 0.241 | 1 | 1.815 | -0.815 | 13.00 | 1.46 |
| H26 | 1 | 0.567 0.024 0.380 | 1 | 1.410 | -0.410 | 8.94 | 1.29 |
| H27 | 1 | 0.471 0.249 0.541 | 1 | 1.813 | -0.813 | 12.37 | 1.43 |
| Au1 | 1 | 0.290 0.583 0.562 | 19 | 19.224 | -0.224 | 34.26 | 2.01 |
| Au2 | 1 | 0.676 0.586 0.563 | 19 | 19.224 | -0.224 | 34.36 | 2.02 |
| Au3 | 1 | 0.584 0.870 0.254 | 19 | 19.267 | -0.267 | 34.04 | 2.01 |
| Au4 | 1 | 0.089 0.867 0.252 | 19 | 19.244 | -0.244 | 34.69 | 2.02 |

For an error bar the charges were found again in r²SCAN with lighter settings: 500 eV, a 2×2×2 mesh, a grid of 128×144×144 points and no rVV10.

```
* Integrated atomic properties
# Integrable properties 1 to 4
# Id   cp   ncp   Name  Z   mult     Volume            Pop             Lap          electrons
  1    1    1      H    1   --   9.16982553E+01  1.83291995E+00  1.11863784E-01  1.81641774E+00
  2    2    2      H    1   --   8.85623552E+01  1.83816137E+00 -6.88141781E-01  1.81967537E+00
  3    3    3      H    1   --   9.54786011E+01  1.80864541E+00 -1.89435397E+00  1.79216621E+00
  4    4    4      H    1   --   8.66339428E+01  1.82951386E+00  5.55723502E-01  1.81229986E+00
  5    5    5      H    1   --   5.96042884E+01  1.38708044E+00  1.34975747E+00  1.38176097E+00
  6    6    6      H    1   --   1.04222703E+02  1.80084338E+00  8.94171852E-01  1.78387370E+00
  7    7    7      H    1   --   8.73668356E+01  1.82990589E+00  9.42535664E-01  1.81284700E+00
  8    8    8      H    1   --   7.17951762E+01  1.25277858E+00 -1.02033120E+01  1.25327573E+00
  9    9    9      H    1   --   1.04133861E+02  1.80275745E+00  7.16727646E-01  1.78539535E+00
  10   10   10     H    1   --   9.74485128E+01  1.78603102E+00  1.22896512E+00  1.76974124E+00
  11   11   11     H    1   --   6.80309536E+01  1.27406311E+00  4.58215774E-01  1.27449310E+00
  12   12   12     H    1   --   8.54005513E+01  1.82881772E+00  1.75532503E-01  1.81053143E+00
  13   13   13     H    1   --   1.01387847E+02  1.80689923E+00 -2.56426715E+00  1.79077367E+00
  14   14   14     H    1   --   7.32765842E+01  1.25675227E+00 -6.21342543E-01  1.25725851E+00
  15   15   15     H    1   --   1.13331153E+02  1.83199418E+00  1.55167733E-02  1.81356877E+00
  16   16   16     H    1   --   9.68301859E+01  1.78576425E+00  5.95611767E-01  1.76944151E+00
  17   17   17     H    1   --   6.92488179E+01  1.28622652E+00 -5.93990106E+00  1.28625791E+00
  18   18   18     H    1   --   8.74258341E+01  1.82884372E+00 -4.33267401E-01  1.81065250E+00
  19   19   19     H    1   --   8.92246225E+01  1.55244340E+00  6.68031391E+00  1.54262234E+00
  20   20   20     H    1   --   5.90440999E+01  1.38865692E+00 -1.07996632E-01  1.38324795E+00
  21   21   21     H    1   --   9.12264567E+01  1.83720927E+00  8.29577848E-02  1.81808607E+00
  22   22   22     H    1   --   8.83800861E+01  1.83796504E+00 -1.60579062E+00  1.81930525E+00
  23   23   23     H    1   --   5.99565644E+01  1.39705082E+00 -2.10575355E-01  1.39184490E+00
  24   24   24     H    1   --   9.05934612E+01  1.83486474E+00 -3.19183258E+00  1.81585741E+00
  25   25   25     H    1   --   8.76482872E+01  1.83257773E+00  1.25240296E+00  1.81446917E+00
  26   26   26     H    1   --   6.05350988E+01  1.41837547E+00 -1.18570518E+00  1.41258955E+00
  27   27   27     H    1   --   8.34782937E+01  1.83124635E+00  4.36821257E-01  1.81314153E+00
  28   28   28     Mg   12  --   4.12458490E+01  1.04260428E+01 -8.69143486E-01  3.92516024E-01
  29   29   29     Mg   12  --   4.12775487E+01  1.03245640E+01 -1.10677873E+00  3.93425502E-01
  30   30   30     Mg   12  --   4.11269232E+01  1.03161084E+01 -1.50035808E+00  3.99175213E-01
  31   31   31     Mg   12  --   4.11753074E+01  1.04447078E+01 -9.51747355E-01  3.98550627E-01
  32   32   32     Mg   12  --   4.13624648E+01  1.04522422E+01 -2.15001122E+00  3.90792713E-01
  33   33   33     Mg   12  --   4.14183289E+01  1.06933614E+01 -2.74051305E+00  3.90031248E-01
  34   34   34     Mg   12  --   4.10898701E+01  1.02044277E+01  1.19216705E-01  3.74819691E-01
  35   35   35     Mg   12  --   4.71112422E+01  1.04527960E+01  8.75735220E-01  3.87969105E-01
  36   36   36     Mg   12  --   4.11065158E+01  1.02735143E+01 -1.08811369E+00  3.72681426E-01
  37   37   37     K    19  --   1.39330112E+02  2.25912299E+01  2.04950219E+01  8.18082777E+00
  38   38   38     Rb   37  --   2.11877876E+02  3.51407250E+01  2.13617690E+00  8.15809149E+00
  39   39   39     Rb   37  --   2.01576805E+02  3.48564373E+01 -5.96321837E+00  8.17418263E+00
  40   40   40     Rb   37  --   1.79683272E+02  3.51662838E+01 -9.22597621E-01  8.19428574E+00
  41   41   41     Rb   37  --   1.75912724E+02  3.48198740E+01  1.51462901E+02  8.20397379E+00
  42   42   42     Au   79  --   2.30735555E+02  1.44807973E+02 -4.90502831E+01  1.92180919E+01
  43   43   43     Au   79  --   2.31486571E+02  7.33876566E+01 -9.99902032E+01  1.92184481E+01
  44   44   44     Au   79  --   2.29563702E+02  7.60782771E+01 -6.88209992E+00  1.92628243E+01
  45   45   45     Au   79  --   2.33783173E+02  7.68847898E+01  1.12753846E+01  1.92377180E+01
------------------------------------------------------------------------------------------------
  Sum                            4.50282727E+03  6.72319399E+02 -7.14024395E-11  1.66000000E+02
```

critic2 took 12.0 s, reading the grids included, with 16 threads (Intel(R) Xeon(R) Processor).

Then they were found with those settings in the hybrid HSE06.

```
       N       E                     dE             d eps       ncg     rms          rms(c)
DAV:   1    -0.148880223230E+03   -0.14888E+03   -0.31260E+00  2356   0.168E+01    0.868E+00
DAV:   2    -0.148926777443E+03   -0.46554E-01   -0.30980E-01  2632   0.243E+00    0.111E+01
DAV:   3    -0.148925739876E+03    0.10376E-02   -0.21625E-02  2564   0.959E-01    0.779E+00
DAV:   4    -0.148922809025E+03    0.29309E-02   -0.85884E-03  2312   0.554E-01    0.580E+00
DAV:   5    -0.148921707514E+03    0.11015E-02   -0.37223E-03  1768   0.383E-01    0.425E+00
DAV:   6    -0.148921254782E+03    0.45273E-03   -0.19137E-03  1352   0.301E-01    0.317E+00
DAV:   7    -0.148921041017E+03    0.21376E-03   -0.79343E-04  1068   0.276E-01    0.241E+00
DAV:   8    -0.148920958945E+03    0.82072E-04   -0.81841E-04  1056   0.259E-01    0.178E+00
DAV:   9    -0.148920933860E+03    0.25085E-04   -0.51575E-04   960   0.271E-01    0.135E+00
DAV:  10    -0.148920941981E+03   -0.81207E-05   -0.51940E-04   936   0.236E-01    0.100E+00
DAV:  11    -0.148920964191E+03   -0.22210E-04   -0.41051E-04   908   0.242E-01    0.763E-01
DAV:  12    -0.148920989500E+03   -0.25309E-04   -0.33632E-04   900   0.197E-01    0.563E-01
DAV:  13    -0.148921012526E+03   -0.23027E-04   -0.25044E-04   880   0.191E-01    0.421E-01
DAV:  14    -0.148921031319E+03   -0.18792E-04   -0.19178E-04   908   0.155E-01
   1 F= -.14892103E+03 E0= -.14892103E+03  d E =-.705730E-24
```

```
* Integrated atomic properties
# Integrable properties 1 to 4
# Id   cp   ncp   Name  Z   mult     Volume            Pop             Lap          electrons
  1    1    1      H    1   --   9.13769309E+01  1.82489313E+00  1.64992476E-01  1.80838374E+00
  2    2    2      H    1   --   8.82785721E+01  1.83048766E+00 -6.06787706E-01  1.81164993E+00
  3    3    3      H    1   --   9.51789651E+01  1.80070403E+00 -1.86740582E+00  1.78447377E+00
  4    4    4      H    1   --   8.63429684E+01  1.82172036E+00  5.38516759E-01  1.80445323E+00
  5    5    5      H    1   --   5.96792084E+01  1.38533012E+00  1.44319102E+00  1.37960651E+00
  6    6    6      H    1   --   1.03962649E+02  1.79423787E+00  7.01919872E-01  1.77744927E+00
  7    7    7      H    1   --   8.70772680E+01  1.82214812E+00  9.74231531E-01  1.80503636E+00
  8    8    8      H    1   --   7.23037210E+01  1.25521212E+00 -9.77757570E+00  1.25521200E+00
  9    9    9      H    1   --   1.03847650E+02  1.79575570E+00  6.12416908E-01  1.77856625E+00
  10   10   10     H    1   --   9.72673915E+01  1.77973633E+00  9.90161343E-01  1.76373730E+00
  11   11   11     H    1   --   6.82836750E+01  1.27548606E+00 -2.88162626E-01  1.27547006E+00
  12   12   12     H    1   --   8.51057352E+01  1.82099276E+00  2.65717590E-01  1.80263441E+00
  13   13   13     H    1   --   1.01193752E+02  1.79921845E+00 -2.29772840E+00  1.78343353E+00
  14   14   14     H    1   --   7.37950055E+01  1.25905933E+00 -5.27276381E-01  1.25908968E+00
  15   15   15     H    1   --   1.13195323E+02  1.82504668E+00  2.76919951E-02  1.80632854E+00
  16   16   16     H    1   --   9.66420056E+01  1.77934559E+00 -2.61073355E-01  1.76331557E+00
  17   17   17     H    1   --   6.95191828E+01  1.28743856E+00 -5.59684588E+00  1.28739116E+00
  18   18   18     H    1   --   8.71174400E+01  1.82109204E+00 -4.28498870E-01  1.80281418E+00
  19   19   19     H    1   --   8.93050469E+01  1.54593461E+00  6.20338630E+00  1.53666504E+00
  20   20   20     H    1   --   5.91190605E+01  1.38679149E+00 -1.27101100E-01  1.38099789E+00
  21   21   21     H    1   --   9.09218150E+01  1.82898791E+00  1.41539263E-01  1.80938036E+00
  22   22   22     H    1   --   8.80929848E+01  1.83019902E+00 -1.22710983E+00  1.81117991E+00
  23   23   23     H    1   --   6.00629918E+01  1.39590710E+00 -2.70634045E-01  1.39034142E+00
  24   24   24     H    1   --   9.02949110E+01  1.82695643E+00 -3.03530146E+00  1.80748249E+00
  25   25   25     H    1   --   8.73306375E+01  1.82463725E+00  1.09948087E+00  1.80608627E+00
  26   26   26     H    1   --   6.06523430E+01  1.41711129E+00 -1.21326386E+00  1.41127336E+00
  27   27   27     H    1   --   8.32288411E+01  1.82354888E+00  1.98381773E-01  1.80505376E+00
  28   28   28     Mg   12  --   4.18723352E+01  1.04438931E+01 -9.73672592E-01  4.09651382E-01
  29   29   29     Mg   12  --   4.19043476E+01  1.03424658E+01 -1.15218013E+00  4.10617548E-01
  30   30   30     Mg   12  --   4.17376884E+01  1.03341201E+01 -1.60218205E+00  4.16343211E-01
  31   31   31     Mg   12  --   4.18032144E+01  1.04629476E+01 -8.15063514E-01  4.16017764E-01
  32   32   32     Mg   12  --   4.19771878E+01  1.04700527E+01 -2.09186573E+00  4.07865909E-01
  33   33   33     Mg   12  --   4.20309871E+01  1.07111392E+01 -2.49773801E+00  4.07066041E-01
  34   34   34     Mg   12  --   4.15928962E+01  1.02214828E+01  1.67106396E-01  3.91162832E-01
  35   35   35     Mg   12  --   4.76866226E+01  1.04701807E+01  7.56183070E-01  4.04661608E-01
  36   36   36     Mg   12  --   4.15939577E+01  1.02903556E+01 -1.02523517E+00  3.88775739E-01
  37   37   37     K    19  --   1.39498617E+02  2.25953603E+01  1.93719199E+01  8.18493353E+00
  38   38   38     Rb   37  --   2.12542510E+02  3.51433923E+01  4.22493536E+00  8.16117931E+00
  39   39   39     Rb   37  --   2.02148139E+02  3.48611006E+01 -5.75308502E+00  8.17929881E+00
  40   40   40     Rb   37  --   1.79868759E+02  3.51721312E+01 -6.94197963E-01  8.19976630E+00
  41   41   41     Rb   37  --   1.76071519E+02  3.48257361E+01  1.45960289E+02  8.20944260E+00
  42   42   42     Au   79  --   2.29671281E+02  1.44796402E+02 -4.15603673E+01  1.92098605E+01
  43   43   43     Au   79  --   2.30415031E+02  7.33766638E+01 -1.02490775E+02  1.92100431E+01
  44   44   44     Au   79  --   2.28592289E+02  7.60718885E+01 -6.69290242E+00  1.92582086E+01
  45   45   45     Au   79  --   2.32643810E+02  7.68719070E+01  1.10319685E+01  1.92275992E+01
------------------------------------------------------------------------------------------------
  Sum                            4.50282727E+03  6.72319198E+02 -7.44115880E-12  1.66000000E+02
```

The error bar is the root of the sum of the squares of the two changes in each element's mean. It covers the settings and the choice between these two functionals, and not the choice of how to divide space. The runs have the same k-points, so it doesn't cover those either.

| Element | First run (e) | Lighter settings (e) | HSE06 (e) | ± |
| --- | --- | --- | --- | --- |
| Rb | +0.816 | +0.817 | +0.813 | 0.005 |
| K | +0.818 | +0.819 | +0.815 | 0.004 |
| Mg | +1.611 | +1.611 | +1.594 | 0.017 |
| H | -0.653 | -0.654 | -0.648 | 0.005 |
| Au | -0.240 | -0.234 | -0.226 | 0.010 |

Hirshfeld's rule divides space otherwise. It shares the density at each point among the atoms in proportion to their free, neutral densities, and usually gives smaller charges. Here it was applied to the smooth valence density of the first run.

```
* Integrated atomic properties
# Integrable properties 1 to 4
# Id   cp   ncp   Name  Z   mult     Volume            Pop             Lap          electrons
  1    1    1      H    1   --   4.29887672E+01  1.17089602E+00 -2.87959428E-01  1.14133255E+00
  2    2    2      H    1   --   4.01513344E+01  1.16611125E+00 -2.70215730E-01  1.13043750E+00
  3    3    3      H    1   --   4.62312860E+01  1.19311175E+00 -2.35405533E-01  1.16440665E+00
  4    4    4      H    1   --   4.11649720E+01  1.16938246E+00 -2.66162711E-01  1.13840347E+00
  5    5    5      H    1   --   4.01197799E+01  1.12775942E+00  3.85997346E-01  1.11082090E+00
  6    6    6      H    1   --   4.92463446E+01  1.19150076E+00 -2.36587520E-01  1.16188898E+00
  7    7    7      H    1   --   4.14146451E+01  1.16873827E+00 -2.71432448E-01  1.13810687E+00
  8    8    8      H    1   --   5.21215080E+01  1.13152193E+00  4.82074195E-01  1.12628499E+00
  9    9    9      H    1   --   4.89320319E+01  1.19424933E+00 -2.26654535E-01  1.16370341E+00
  10   10   10     H    1   --   4.70248748E+01  1.18174537E+00 -2.25035234E-01  1.15379919E+00
  11   11   11     H    1   --   4.96391972E+01  1.13677065E+00  4.58165486E-01  1.13170764E+00
  12   12   12     H    1   --   4.07976664E+01  1.17059387E+00 -2.44185083E-01  1.13740741E+00
  13   13   13     H    1   --   4.85122263E+01  1.19892547E+00 -2.42780074E-01  1.17070547E+00
  14   14   14     H    1   --   5.22734461E+01  1.13186672E+00  4.77186358E-01  1.12666746E+00
  15   15   15     H    1   --   4.80725780E+01  1.16133140E+00 -2.78838983E-01  1.12785561E+00
  16   16   16     H    1   --   4.67908787E+01  1.18236505E+00 -2.20411732E-01  1.15432384E+00
  17   17   17     H    1   --   4.97078880E+01  1.14432032E+00  4.44485199E-01  1.13944425E+00
  18   18   18     H    1   --   4.14790970E+01  1.16842501E+00 -2.52107995E-01  1.13558049E+00
  19   19   19     H    1   --   4.69720387E+01  1.16737556E+00  1.09437689E-01  1.14935084E+00
  20   20   20     H    1   --   3.98549124E+01  1.12843893E+00  3.89111647E-01  1.11134596E+00
  21   21   21     H    1   --   4.08819891E+01  1.16834915E+00 -2.61238388E-01  1.13106676E+00
  22   22   22     H    1   --   3.99817862E+01  1.16577118E+00 -2.67838363E-01  1.12959842E+00
  23   23   23     H    1   --   4.01584481E+01  1.12797506E+00  3.72299111E-01  1.11042019E+00
  24   24   24     H    1   --   4.07523147E+01  1.16808299E+00 -2.62104096E-01  1.13110254E+00
  25   25   25     H    1   --   3.97082617E+01  1.16118927E+00 -2.80487054E-01  1.12600192E+00
  26   26   26     H    1   --   3.96155242E+01  1.13643976E+00  3.59105535E-01  1.11852622E+00
  27   27   27     H    1   --   3.87927585E+01  1.16352567E+00 -2.66744738E-01  1.12830853E+00
  28   28   28     Mg   12  --   1.41365484E+02  1.16607241E+01  4.92675056E-01  1.78854440E+00
  29   29   29     Mg   12  --   1.41050244E+02  1.17242304E+01  4.92558430E-01  1.78976410E+00
  30   30   30     Mg   12  --   1.43584628E+02  1.17206696E+01  5.10795080E-01  1.80604277E+00
  31   31   31     Mg   12  --   1.36299117E+02  1.16838475E+01  5.28615721E-01  1.81043506E+00
  32   32   32     Mg   12  --   1.44330237E+02  1.16718185E+01  5.17748889E-01  1.78531730E+00
  33   33   33     Mg   12  --   1.44448825E+02  1.16832966E+01  5.24294354E-01  1.78382256E+00
  34   34   34     Mg   12  --   1.35765626E+02  1.17405309E+01  7.19788982E-01  1.76361478E+00
  35   35   35     Mg   12  --   1.57473219E+02  1.17213200E+01  7.62696676E-01  1.71939876E+00
  36   36   36     Mg   12  --   1.35484022E+02  1.16604759E+01  7.37046133E-01  1.76052454E+00
  37   37   37     K    19  --   2.08020518E+02  1.91907745E+01  8.64005874E-01  8.75557251E+00
  38   38   38     Rb   37  --   2.89186839E+02  3.60874731E+01  9.57411688E-01  8.67154180E+00
  39   39   39     Rb   37  --   2.83986084E+02  3.95105782E+01  8.37972631E-01  8.69000311E+00
  40   40   40     Rb   37  --   2.51673543E+02  3.58427428E+01  8.91161304E-01  8.72114204E+00
  41   41   41     Rb   37  --   2.35845931E+02  3.54788623E+01  8.94168876E-01  8.73399024E+00
  42   42   42     Au   79  --   1.89952371E+02  7.60604496E+01 -2.09026965E+00  1.89261689E+01
  43   43   43     Au   79  --   1.90188726E+02  7.66334374E+01 -2.09245745E+00  1.89258359E+01
  44   44   44     Au   79  --   1.88014425E+02  7.71041077E+01 -2.28870931E+00  1.89444531E+01
  45   45   45     Au   79  --   1.92770875E+02  7.60093488E+01 -2.14117620E+00  1.89352298E+01
------------------------------------------------------------------------------------------------
  Sum                            4.50282727E+03  6.08561450E+02  3.10808712E-10  1.66000000E+02
```

critic2 took 42.8 s, reading the grids included, with 16 threads (AMD EPYC).

| Element | Valence | Mean N | Hirshfeld charge (e) | Bader charge (e) |
| --- | --- | --- | --- | --- |
| Rb | 9 | 8.704 | +0.296 | +0.816 |
| K | 9 | 8.756 | +0.244 | +0.818 |
| Mg | 2 | 1.779 | +0.221 | +1.611 |
| H | 1 | 1.137 | -0.137 | -0.653 |
| Au | 19 | 18.933 | +0.067 | -0.240 |

The nominal charges are oxidation states that were assumed with the composition, and not calculated, so they need not be this structure's. Against them the mean Bader charges are Rb +0.82 for +1 (82%), K +0.82 for +1 (82%), Mg +1.61 for +2 (81%), H -0.65 for -1 (65%) and Au -0.24 for +1 (the opposite sign).

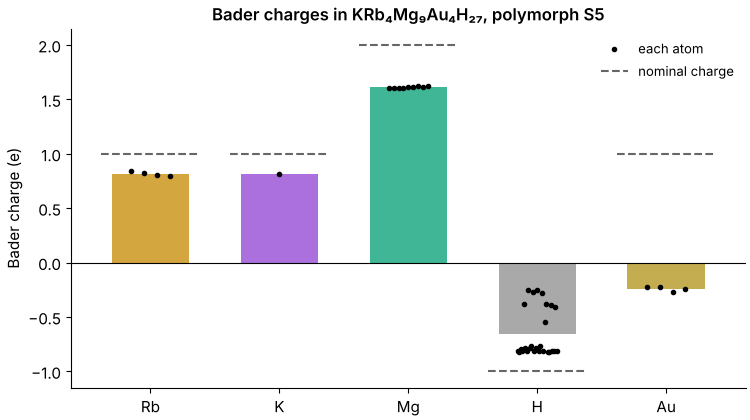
The Bader charge of each atom (dots) and each element's mean (bars), with the assumed nominal charges (dashed).

Neighbours are pairs with no third atom in the sphere that they span, and within 1.2 times either atom's nearest distance, with each distance scaled by the two covalent radii. A contact with under a fifth of the density of the densest one between the same elements is left out, as is one whose line dips twice. Along each pair's straight line the density of all electrons was interpolated, and its least value found. That lies close to the bond critical point of an unbent bond. It is low where closed shells touch, and higher where electrons are shared. Its place divides the distance into two radii.

| Pair | Distance (Å) | In the cell | Least density (e/Å³) | First radius (Å) | Second radius (Å) |
| --- | --- | --- | --- | --- | --- |
| H8–Au2 | 1.623 | 1 | 0.983 | 0.52 | 1.10 |
| H14–Au1 | 1.624 | 1 | 0.980 | 0.52 | 1.10 |
| H11–Au4 | 1.630 | 1 | 0.961 | 0.52 | 1.11 |
| H17–Au3 | 1.639 | 1 | 0.935 | 0.52 | 1.11 |
| H5–Au1 | 1.651 | 1 | 0.898 | 0.54 | 1.11 |
| H20–Au2 | 1.651 | 1 | 0.898 | 0.54 | 1.11 |
| H23–Au4 | 1.651 | 1 | 0.894 | 0.53 | 1.12 |
| H26–Au3 | 1.666 | 1 | 0.859 | 0.53 | 1.13 |
| H19–Au3 | 2.009 | 1 | 0.425 | 0.70 | 1.31 |
| Mg8–H19 | 1.864 | 1 | 0.256 | 0.93 | 0.93 |
| Mg3–H9 | 1.876 | 1 | 0.247 | 0.94 | 0.94 |
| Mg1–H9 | 1.881 | 1 | 0.241 | 0.94 | 0.94 |
| Mg3–H6 | 1.884 | 1 | 0.244 | 0.94 | 0.94 |
| Mg4–H16 | 1.888 | 1 | 0.241 | 0.94 | 0.94 |
| Mg4–H10 | 1.889 | 1 | 0.241 | 0.94 | 0.94 |
| Mg2–H6 | 1.893 | 1 | 0.236 | 0.95 | 0.95 |
| Mg2–H3 | 1.897 | 1 | 0.233 | 0.95 | 0.95 |
| Mg1–H3 | 1.902 | 1 | 0.230 | 0.93 | 0.97 |
| Mg5–H13 | 1.905 | 1 | 0.229 | 0.93 | 0.97 |
| Mg6–H13 | 1.908 | 1 | 0.228 | 0.93 | 0.97 |
| Mg6–H16 | 1.927 | 1 | 0.219 | 0.94 | 0.98 |
| Mg5–H10 | 1.929 | 1 | 0.219 | 0.95 | 0.98 |
| Mg7–H21 | 1.940 | 1 | 0.203 | 0.95 | 0.99 |
| Mg5–H21 | 1.942 | 1 | 0.192 | 0.97 | 0.97 |
| Mg9–H22 | 1.942 | 1 | 0.202 | 0.95 | 0.99 |
| Mg7–H26 | 1.945 | 1 | 0.182 | 0.97 | 0.97 |
| Mg9–H24 | 1.945 | 1 | 0.201 | 0.95 | 0.99 |
| Mg7–H2 | 1.946 | 1 | 0.201 | 0.95 | 0.99 |
| Mg6–H24 | 1.948 | 1 | 0.189 | 0.95 | 0.99 |
| Mg2–H22 | 1.951 | 1 | 0.188 | 0.96 | 1.00 |
| Mg1–H2 | 1.953 | 1 | 0.189 | 0.96 | 1.00 |
| Mg9–H25 | 1.956 | 1 | 0.197 | 0.96 | 1.00 |
| Mg9–H27 | 1.958 | 1 | 0.196 | 0.96 | 1.00 |
| Mg7–H25 | 1.962 | 1 | 0.195 | 0.96 | 1.00 |
| Mg7–H20 | 1.963 | 1 | 0.174 | 0.98 | 0.98 |
| Mg7–H27 | 1.964 | 1 | 0.193 | 0.96 | 1.00 |
| Mg9–H23 | 1.964 | 1 | 0.173 | 0.98 | 0.98 |
| Mg9–H5 | 1.968 | 1 | 0.173 | 0.98 | 0.98 |
| Mg5–H12 | 1.971 | 1 | 0.195 | 0.97 | 1.01 |
| Mg8–H24 | 1.972 | 1 | 0.191 | 0.97 | 1.01 |
| Mg8–H21 | 1.973 | 1 | 0.191 | 0.97 | 1.01 |
| Mg3–H15 | 1.974 | 1 | 0.193 | 0.97 | 1.01 |
| Mg4–H18 | 1.981 | 1 | 0.194 | 0.97 | 1.01 |
| Mg4–H12 | 1.982 | 1 | 0.194 | 0.97 | 1.01 |
| Mg2–H4 | 1.983 | 1 | 0.191 | 0.97 | 1.01 |
| Mg6–H18 | 1.983 | 1 | 0.191 | 0.97 | 1.01 |
| Mg5–H15 | 1.984 | 1 | 0.193 | 0.97 | 1.01 |
| Mg6–H15 | 1.984 | 1 | 0.193 | 0.97 | 1.01 |
| Mg4–H27 | 1.991 | 1 | 0.171 | 0.98 | 1.02 |
| Mg8–H22 | 1.993 | 1 | 0.182 | 0.98 | 1.02 |
| Mg1–H7 | 1.995 | 1 | 0.186 | 0.98 | 1.02 |
| Mg3–H25 | 1.996 | 1 | 0.169 | 0.98 | 1.02 |
| Mg1–H18 | 1.999 | 1 | 0.182 | 0.98 | 1.02 |
| Mg2–H12 | 2.000 | 1 | 0.181 | 0.98 | 1.02 |
| Mg8–H2 | 2.002 | 1 | 0.179 | 0.98 | 1.02 |
| Mg3–H4 | 2.003 | 1 | 0.186 | 0.96 | 1.04 |
| Mg3–H7 | 2.008 | 1 | 0.185 | 0.96 | 1.04 |
| Mg1–H1 | 2.022 | 1 | 0.177 | 0.97 | 1.05 |
| Mg4–H1 | 2.022 | 1 | 0.174 | 0.97 | 1.05 |
| Mg2–H1 | 2.025 | 1 | 0.176 | 0.97 | 1.05 |
| Mg6–H7 | 2.032 | 1 | 0.171 | 0.98 | 1.06 |
| Mg5–H4 | 2.039 | 1 | 0.168 | 0.98 | 1.06 |
| K–H11 | 2.639 | 1 | 0.082 | 1.48 | 1.16 |
| K–H17 | 2.643 | 1 | 0.084 | 1.48 | 1.16 |
| K–H8 | 2.662 | 1 | 0.077 | 1.49 | 1.17 |
| K–H3 | 2.663 | 1 | 0.075 | 1.49 | 1.17 |
| K–H14 | 2.665 | 1 | 0.077 | 1.49 | 1.17 |
| K–H16 | 2.903 | 1 | 0.050 | 1.57 | 1.34 |
| K–H10 | 2.949 | 1 | 0.046 | 1.59 | 1.36 |
| Rb3–H26 | 2.749 | 1 | 0.082 | 1.59 | 1.15 |
| Rb3–H12 | 2.752 | 1 | 0.086 | 1.60 | 1.16 |
| Rb2–H9 | 2.757 | 1 | 0.084 | 1.60 | 1.16 |
| Rb2–H13 | 2.773 | 1 | 0.080 | 1.61 | 1.16 |
| Rb4–H4 | 2.773 | 1 | 0.083 | 1.61 | 1.16 |
| Rb3–H23 | 2.781 | 1 | 0.079 | 1.61 | 1.17 |
| Rb4–H7 | 2.797 | 1 | 0.080 | 1.62 | 1.17 |
| Rb4–H20 | 2.803 | 1 | 0.075 | 1.63 | 1.18 |
| Rb4–H5 | 2.821 | 1 | 0.073 | 1.64 | 1.18 |
| Rb3–H18 | 2.825 | 1 | 0.075 | 1.64 | 1.19 |
| Rb2–H6 | 2.837 | 1 | 0.073 | 1.65 | 1.19 |
| Rb1–H1 | 2.866 | 1 | 0.068 | 1.63 | 1.23 |
| Rb4–H17 | 2.886 | 1 | 0.071 | 1.65 | 1.24 |
| Rb2–H14 | 2.888 | 1 | 0.061 | 1.68 | 1.21 |
| Rb2–H8 | 2.890 | 1 | 0.061 | 1.68 | 1.21 |
| Rb4–H11 | 2.898 | 1 | 0.069 | 1.65 | 1.25 |
| Rb3–H14 | 2.929 | 1 | 0.066 | 1.67 | 1.26 |
| Rb1–H17 | 2.956 | 1 | 0.062 | 1.68 | 1.27 |
| Rb3–H3 | 2.959 | 1 | 0.063 | 1.66 | 1.30 |
| Rb4–H13 | 3.001 | 1 | 0.060 | 1.68 | 1.32 |
| Rb3–H27 | 3.267 | 1 | 0.037 | 1.80 | 1.47 |
| Rb4–H25 | 3.364 | 1 | 0.032 | 1.82 | 1.55 |
| Rb1–Au1 | 3.455 | 1 | 0.075 | 1.62 | 1.83 |
| Rb1–Au2 | 3.464 | 1 | 0.073 | 1.63 | 1.84 |
| Rb2–Au3 | 3.722 | 1 | 0.050 | 1.71 | 2.01 |
| Rb2–Rb4 | 3.729 | 1 | 0.025 | 1.86 | 1.86 |
| Rb3–Rb4 | 3.917 | 1 | 0.020 | 1.96 | 1.96 |
| K–Rb3 | 3.908 | 1 | 0.018 | 1.88 | 2.03 |
| K–Rb1 | 3.913 | 1 | 0.016 | 1.88 | 2.03 |

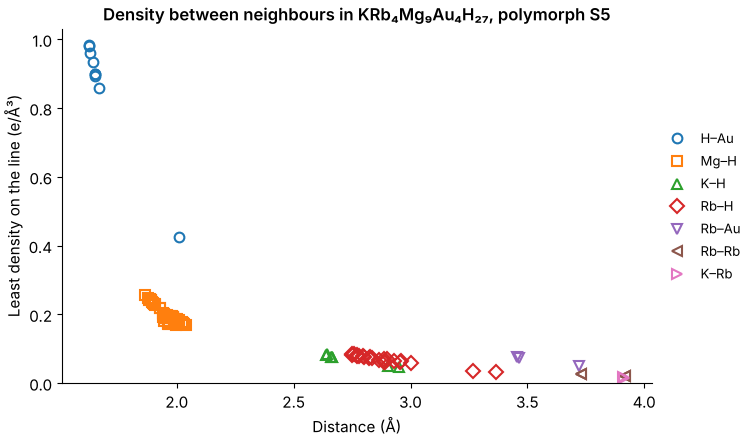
The least electron density on the straight line between each pair of neighbours, against their distance.

This is the density in e/Å³ along the densest contact of each pair of elements, against the share of the way from the first atom to the second.

| Share | H–Au, 1.62 Å | Mg–H, 1.86 Å | K–H, 2.64 Å | Rb–H, 2.75 Å | Rb–Au, 3.46 Å | Rb–Rb, 3.73 Å | K–Rb, 3.91 Å |
| --- | --- | --- | --- | --- | --- | --- | --- |
| 0.15 | 1.41 | 21.2 | 5.02 | 11.3 | 4.29 | 3.43 | 2.97 |
| 0.20 | 1.2 | 9.63 | 3.55 | 3.58 | 2.08 | 1.72 | 1.29 |
| 0.25 | 1.06 | 4.14 | 2.24 | 2.1 | 1.09 | 0.828 | 0.478 |
| 0.30 | 0.989 | 1.78 | 1.23 | 1.27 | 0.522 | 0.361 | 0.17 |
| 0.35 | 1 | 0.806 | 0.631 | 0.719 | 0.241 | 0.152 | 0.0636 |
| 0.40 | 1.12 | 0.424 | 0.32 | 0.391 | 0.12 | 0.0658 | 0.029 |
| 0.45 | 1.41 | 0.287 | 0.17 | 0.213 | 0.0785 | 0.0333 | 0.019 |
| 0.50 | 1.99 | 0.256 | 0.104 | 0.126 | 0.0792 | 0.0254 | 0.0185 |
| 0.55 | 3.05 | 0.275 | 0.0844 | 0.0906 | 0.113 | 0.0338 | 0.0258 |
| 0.60 | 4.93 | 0.319 | 0.0916 | 0.0874 | 0.19 | 0.067 | 0.0494 |
| 0.65 | 8.13 | 0.384 | 0.121 | 0.109 | 0.347 | 0.154 | 0.115 |
| 0.70 | 13.4 | 0.474 | 0.174 | 0.157 | 0.71 | 0.365 | 0.282 |
| 0.75 | 23.5 | 0.602 | 0.259 | 0.239 | 1.63 | 0.836 | 0.685 |
| 0.80 | 57.4 | 0.781 | 0.399 | 0.377 | 4.19 | 1.74 | 1.52 |
| 0.85 | 194 | 1.03 | 0.635 | 0.617 | 11.3 | 3.44 | 3.05 |

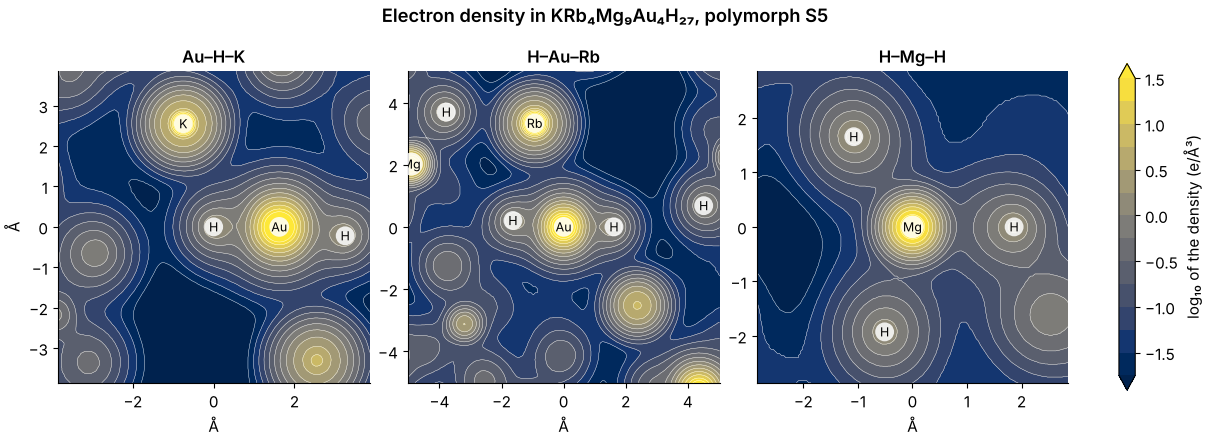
The density of all electrons in planes through Au–H–K, H–Au–Rb and H–Mg–H, with contours a quarter of a decade apart. Atoms within 0.35 Å of a plane are labelled.

The electron localisation function, ELF, is near 1 where electrons pair, 0.5 in a uniform gas, and near 0 between closed shells. It was found from the smooth valence orbitals on a grid of 54×56×60 points, so it is only qualitative near a nucleus, and means nothing inside the cores. These are its values along the same lines.

| Share | H–Au | Mg–H | K–H | Rb–H | Rb–Au | Rb–Rb | K–Rb |
| --- | --- | --- | --- | --- | --- | --- | --- |
| 0.25 | 0.84 | 0.39 | 0.87 | 0.89 | 0.88 | 0.87 | 0.76 |
| 0.30 | 0.64 | 0.69 | 0.85 | 0.89 | 0.80 | 0.77 | 0.45 |
| 0.35 | 0.45 | 0.89 | 0.77 | 0.84 | 0.53 | 0.53 | 0.10 |
| 0.40 | 0.33 | 0.94 | 0.53 | 0.71 | 0.15 | 0.16 | 0.01 |
| 0.45 | 0.31 | 0.96 | 0.21 | 0.41 | 0.04 | 0.02 | 0.01 |
| 0.50 | 0.35 | 0.98 | 0.06 | 0.13 | 0.06 | 0.01 | 0.01 |
| 0.55 | 0.42 | 0.99 | 0.03 | 0.05 | 0.19 | 0.02 | 0.02 |
| 0.60 | 0.50 | 0.99 | 0.12 | 0.08 | 0.33 | 0.17 | 0.08 |
| 0.65 | 0.57 | 0.99 | 0.46 | 0.32 | 0.38 | 0.55 | 0.38 |
| 0.70 | 0.60 | 1.00 | 0.82 | 0.80 | 0.41 | 0.78 | 0.71 |
| 0.75 | 0.61 | 1.00 | 0.96 | 0.97 | 0.48 | 0.88 | 0.85 |

| Pair | Mean ELF where the density is least |
| --- | --- |
| H–Au | 0.50 |
| Mg–H | 0.90 |
| K–H | 0.03 |
| Rb–H | 0.04 |
| Rb–Au | 0.04 |
| Rb–Rb | 0.01 |
| K–Rb | 0.01 |

Only the outer shell of Mg counts in this ELF, which raises it beside that element even where a bond is ionic. A high value there doesn't show covalent bonding.

Its maxima above 0.6 that lie over 0.45 Å from every nucleus mark bonding pairs, lone pairs, or the closed outer shell of an anion or a cation. One this close to a heavy atom can lie inside its core. In a void with almost no density the function is unreliable. Those over 0.5 Å beyond the nearest atom's covalent radius aren't listed. This is the highest beside each site.

| Nearest site | ELF | Fractional position | Distance (Å) | Next nearest | Its distance (Å) |
| --- | --- | --- | --- | --- | --- |
| Rb1 | 0.90 | 0.889 0.643 0.383 | 0.75 | H19 | 3.02 |
| Rb3 | 0.90 | 0.500 0.000 0.583 | 0.78 | H12 | 2.31 |
| Rb2 | 0.90 | 0.241 0.750 0.917 | 0.76 | H14 | 2.50 |
| Rb4 | 0.90 | 0.370 0.518 0.183 | 0.76 | H7 | 2.20 |
| K | 0.88 | 0.685 0.679 0.967 | 0.67 | H17 | 2.36 |
| Au3 | 0.64 | 0.556 0.911 0.250 | 0.47 | H26 | 1.35 |
| Au2 | 0.64 | 0.704 0.554 0.533 | 0.50 | H20 | 1.40 |
| Au4 | 0.64 | 0.148 0.893 0.283 | 0.48 | H23 | 1.32 |
| Au1 | 0.64 | 0.296 0.589 0.617 | 0.49 | H14 | 1.39 |

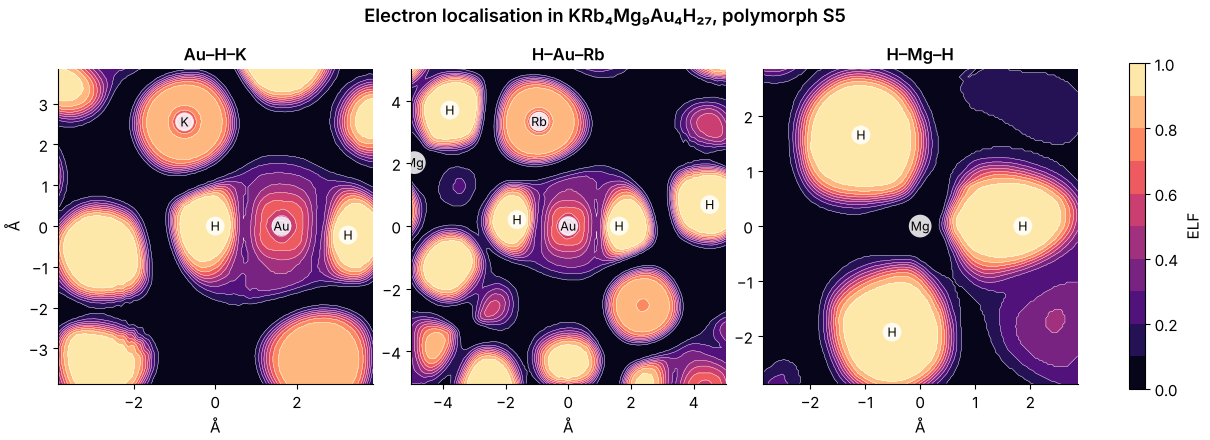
The electron localisation function of the valence electrons in planes through Au–H–K, H–Au–Rb and H–Mg–H. Atoms within 0.35 Å of a plane are labelled, and values inside their cores mean nothing. Any specks or ragged edges where the density is low are numerical noise.

VASP averages an electron's electrostatic energy in the smooth density over a small sphere round each nucleus. Between atoms of one element, a lower energy tends to bind the core electrons more tightly. It isn't a core level, which also feels exchange and correlation, and the true shape of the atom's own shells inside its sphere. So calculated core levels can split by more or less. These are VASP's values in eV, with the atoms in order of atomic number.

```
 average (electrostatic) potential at core
       1 -33.3453       2 -33.6976       3 -33.0945       4 -33.3885       5 -35.0281
       6 -32.8940       7 -33.3550       8 -34.5901       9 -32.9190      10 -33.0033
      11 -34.5100      12 -33.4236      13 -33.0541      14 -34.5962      15 -33.2041
      16 -33.0191      17 -34.3296      18 -33.3870      19 -33.3927      20 -35.0303
      21 -33.6994      22 -33.7436      23 -34.7721      24 -33.7096      25 -33.7492
      26 -34.5921      27 -33.7797      28 -42.8613      29 -42.8741      30 -42.7780
      31 -42.8544      32 -42.8861      33 -42.8971      34 -43.4673      35 -43.4729
      36 -43.5156      37 -85.2736      38 -60.6353      39 -60.1739      40 -59.9741
      41 -60.1048      42 -98.5063      43 -98.4986      44 -98.1764      45 -98.2047
```

| Site | Energy at the core (eV) | Below the element's mean (eV) | Madelung potential of the Bader charges (V) | Of the nominal charges (V) |
| --- | --- | --- | --- | --- |
| K | -85.274 | 0.00 | -7.99 | -11.28 |
| Rb1 | -60.635 | +0.41 | -6.60 | -7.83 |
| Rb2 | -60.174 | -0.05 | -7.14 | -9.39 |
| Rb3 | -59.974 | -0.25 | -7.00 | -8.75 |
| Rb4 | -60.105 | -0.12 | -6.55 | -8.36 |
| Mg1 | -42.861 | -0.21 | -16.71 | -21.60 |
| Mg2 | -42.874 | -0.19 | -16.66 | -21.56 |
| Mg3 | -42.778 | -0.29 | -16.41 | -21.30 |
| Mg4 | -42.854 | -0.21 | -16.52 | -21.28 |
| Mg5 | -42.886 | -0.18 | -16.66 | -21.26 |
| Mg6 | -42.897 | -0.17 | -16.67 | -21.31 |
| Mg7 | -43.467 | +0.40 | -16.50 | -21.83 |
| Mg8 | -43.473 | +0.41 | -16.37 | -20.76 |
| Mg9 | -43.516 | +0.45 | -16.47 | -21.83 |
| H1 | -33.345 | -0.41 | +11.37 | +13.03 |
| H2 | -33.698 | -0.05 | +11.72 | +13.71 |
| H3 | -33.094 | -0.66 | +10.30 | +12.03 |
| H4 | -33.389 | -0.36 | +11.60 | +13.29 |
| H5 | -35.028 | +1.28 | +3.62 | +12.07 |
| H6 | -32.894 | -0.86 | +10.04 | +12.06 |
| H7 | -33.355 | -0.40 | +11.53 | +13.18 |
| H8 | -34.590 | +0.84 | +0.59 | +9.37 |
| H9 | -32.919 | -0.83 | +10.18 | +12.24 |
| H10 | -33.003 | -0.75 | +9.49 | +11.92 |
| H11 | -34.510 | +0.76 | +1.06 | +9.42 |
| H12 | -33.424 | -0.33 | +11.68 | +13.61 |
| H13 | -33.054 | -0.70 | +10.30 | +12.48 |
| H14 | -34.596 | +0.84 | +0.65 | +9.43 |
| H15 | -33.204 | -0.55 | +11.37 | +13.41 |
| H16 | -33.019 | -0.73 | +9.50 | +11.99 |
| H17 | -34.330 | +0.58 | +0.86 | +9.08 |
| H18 | -33.387 | -0.37 | +11.56 | +13.37 |
| H19 | -33.393 | -0.36 | +4.75 | +10.94 |
| H20 | -35.030 | +1.28 | +3.62 | +12.05 |
| H21 | -33.699 | -0.05 | +11.79 | +14.12 |
| H22 | -33.744 | -0.01 | +11.81 | +13.79 |
| H23 | -34.772 | +1.02 | +3.50 | +11.54 |
| H24 | -33.710 | -0.04 | +11.71 | +13.89 |
| H25 | -33.749 | 0.00 | +11.91 | +13.43 |
| H26 | -34.592 | +0.84 | +3.60 | +11.60 |
| H27 | -33.780 | +0.03 | +11.76 | +13.66 |
| Au1 | -98.506 | +0.16 | -0.88 | -11.91 |
| Au2 | -98.499 | +0.15 | -0.91 | -11.96 |
| Au3 | -98.176 | -0.17 | -1.40 | -13.58 |
| Au4 | -98.205 | -0.14 | -0.89 | -12.69 |

The Madelung potentials are Ewald sums over point charges at the other nuclei. A higher one binds electrons more tightly, but it leaves out the atom's own charge and the shapes of its neighbours, so it need not follow small shifts. Their energy, E = ½ Σ qV, is -4.86 eV per atom with the Bader charges and -9.02 with the nominal ones.

## Thermal expansion and heat capacity of polymorph S5

The phonons here are calculated in the learned interatomic potential that was used for the structure search.

A harmonic crystal doesn't expand. A real one does because its frequencies change with strain, so that straining it can lower the phonons' free energy at the cost of some elastic energy. Two routes are taken. The first expands to first order about the static structure, which gives every direction. The second finds the least of the free energy over several volumes, which also gives the bulk modulus against temperature, but it keeps the static shape of the cell at each volume. Neither includes the change of frequency that the phonons' own amplitudes bring.

### Polymorph S5

The structure (P1, 45 atoms) was taken from DFT and relaxed again in the learned potential, since phonons need a structure at rest in the forces that are used. Its volume went from 14.828 to 14.824 Å³ per atom, a change of 0.0%, and the furthest that an atom moved within the cell was 0.055 Å. The conventional cell is then a = 8.731, b = 9.457 and c = 9.611 Å, with α = 106.6°, β = 117.0° and γ = 91.1°.

The force constants come from moving each of the 45 atoms of the primitive cell by ±0.02 Å along three axes, in a supercell of 2970 atoms whose shortest repeat is 37.3 Å. On a mesh of 8×6×8 wave vectors, which avoids Γ, the frequencies reach 63.89 THz and average 19.86 THz. The lowest is 0.20 THz, so none is imaginary.

The mesh's modes are spread as follows, per atom of the crystal. Each mode is divided among the elements by their shares of its kinetic energy.

| Frequency (THz) | All | H | Mg | K | Rb | Au |
| --- | --- | --- | --- | --- | --- | --- |
| 0.00 to 2.13 | 0.3995 | 0.0041 | 0.0156 | 0.0070 | 0.1388 | 0.2340 |
| 2.13 to 4.26 | 0.2951 | 0.0072 | 0.0847 | 0.0535 | 0.1208 | 0.0289 |
| 4.26 to 6.39 | 0.2706 | 0.0141 | 0.2440 | 0.0052 | 0.0059 | 0.0014 |
| 6.39 to 8.52 | 0.1222 | 0.0237 | 0.0977 | 0.0002 | 0.0004 | 0.0002 |
| 8.52 to 10.65 | 0.1098 | 0.0261 | 0.0832 | 0.0001 | 0.0002 | 0.0002 |
| 10.65 to 12.78 | 0.1138 | 0.0619 | 0.0512 | 0.0004 | 0.0002 | 0.0001 |
| 12.78 to 14.91 | 0.0235 | 0.0226 | 0.0009 | 0.0000 | 0.0000 | 0.0000 |
| 14.91 to 17.04 | 0.1321 | 0.1275 | 0.0041 | 0.0001 | 0.0001 | 0.0003 |
| 17.04 to 19.17 | 0.1111 | 0.1090 | 0.0018 | 0.0001 | 0.0001 | 0.0001 |
| 19.17 to 21.30 | 0.0889 | 0.0875 | 0.0013 | 0.0000 | 0.0000 | 0.0001 |
| 21.30 to 23.43 | 0.0471 | 0.0461 | 0.0009 | 0.0000 | 0.0000 | 0.0001 |
| 23.43 to 25.56 | 0.1208 | 0.1190 | 0.0015 | 0.0000 | 0.0000 | 0.0003 |
| 25.56 to 27.69 | 0.1181 | 0.1162 | 0.0018 | 0.0000 | 0.0000 | 0.0000 |
| 27.69 to 29.82 | 0.2038 | 0.2001 | 0.0034 | 0.0000 | 0.0000 | 0.0002 |
| 29.82 to 31.95 | 0.0896 | 0.0881 | 0.0015 | 0.0000 | 0.0000 | 0.0000 |
| 31.95 to 34.08 | 0.1652 | 0.1629 | 0.0022 | 0.0000 | 0.0000 | 0.0000 |
| 34.08 to 36.21 | 0.1666 | 0.1648 | 0.0018 | 0.0000 | 0.0000 | 0.0000 |
| 36.21 to 38.34 | 0.0899 | 0.0890 | 0.0009 | 0.0000 | 0.0000 | 0.0000 |
| 38.34 to 40.47 | 0.0878 | 0.0869 | 0.0010 | 0.0000 | 0.0000 | 0.0000 |
| 40.47 to 42.60 | 0.0444 | 0.0443 | 0.0002 | 0.0000 | 0.0000 | 0.0000 |
| 42.60 to 44.73 | 0.0222 | 0.0221 | 0.0001 | 0.0000 | 0.0000 | 0.0000 |
| 53.25 to 55.38 | 0.0641 | 0.0636 | 0.0000 | 0.0000 | 0.0000 | 0.0005 |
| 55.38 to 57.51 | 0.0248 | 0.0246 | 0.0000 | 0.0000 | 0.0000 | 0.0002 |
| 59.64 to 61.77 | 0.0222 | 0.0222 | 0.0000 | 0.0000 | 0.0000 | 0.0000 |
| 61.77 to 63.90 | 0.0667 | 0.0666 | 0.0000 | 0.0000 | 0.0000 | 0.0000 |

#### Heat capacity and entropy

With x = hν/kT, a mode adds k·x²eˣ/(eˣ − 1)² to the heat capacity, k[x/(eˣ − 1) − ln(1 − e⁻ˣ)] to the entropy, and hν/2 + kT ln(1 − e⁻ˣ) to the free energy. These are averaged over the mesh, and given per atom. The mean square frequency is 659.12 THz², which corresponds to a Debye temperature of (h/k)·√(5⟨ν²⟩/3) = 1591 K.

| T (K) | Free energy (meV) | Energy (meV) | Entropy (k) | Cv (k) | Cv (J/(g K)) |
| --- | --- | --- | --- | --- | --- |
| 0 | 123.23 | 123.23 | 0.0000 | 0.0000 | 0.0000 |
| 30 | 123.04 | 123.60 | 0.2175 | 0.3451 | 0.0913 |
| 40 | 122.80 | 123.95 | 0.3326 | 0.4572 | 0.1209 |
| 50 | 122.46 | 124.38 | 0.4452 | 0.5532 | 0.1463 |
| 75 | 121.22 | 125.79 | 0.7078 | 0.7448 | 0.1970 |
| 100 | 119.43 | 127.56 | 0.9427 | 0.8892 | 0.2352 |
| 125 | 117.17 | 129.60 | 1.1540 | 1.0057 | 0.2660 |
| 150 | 114.48 | 131.88 | 1.3465 | 1.1071 | 0.2928 |
| 200 | 107.92 | 137.05 | 1.6904 | 1.2905 | 0.3413 |
| 250 | 99.96 | 142.99 | 1.9972 | 1.4641 | 0.3872 |
| 300 | 90.74 | 149.66 | 2.2789 | 1.6293 | 0.4309 |
| 350 | 80.35 | 157.01 | 2.5417 | 1.7821 | 0.4713 |
| 400 | 68.86 | 164.99 | 2.7888 | 1.9197 | 0.5077 |
| 450 | 56.34 | 173.53 | 3.0221 | 2.0413 | 0.5398 |
| 500 | 42.84 | 182.56 | 3.2428 | 2.1477 | 0.5680 |
| 600 | 13.11 | 201.85 | 3.6504 | 2.3205 | 0.6137 |
| 700 | −19.96 | 222.43 | 4.0183 | 2.4508 | 0.6481 |
| 800 | −56.05 | 244.00 | 4.3524 | 2.5498 | 0.6743 |
| 900 | −94.89 | 266.31 | 4.6573 | 2.6259 | 0.6944 |
| 1000 | −136.25 | 289.20 | 4.9371 | 2.6852 | 0.7101 |

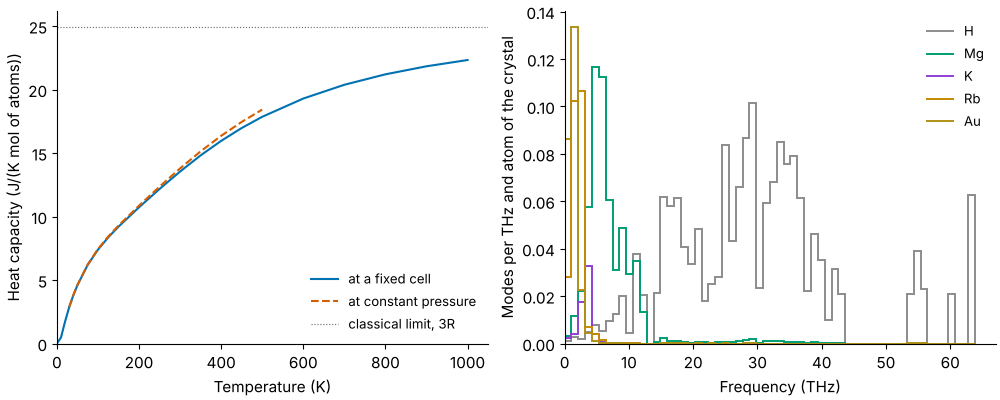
The lattice's heat capacity in S5 (left), and the density of the phonons from which it comes, divided among the elements by their shares of each mode's kinetic energy (right). The curve at constant pressure ends before the strain from warming passes 1.7% in the mean or 3% in one direction.

#### Stiffness

The cell was strained by ±0.6% in each of the six Voigt directions, with shears as engineering strains, and its atoms were relaxed each time. x, y and z are the Cartesian axes in which the conventional cell's unit vectors are a = (1.000, −0.001, 0.000), b = (−0.019, 1.000, 0.000), c = (−0.454, −0.294, 0.841). Stresses are in GPa, and positive in tension.

| Strain | xx | yy | zz | yz | xz | xy | Energy (meV/atom) | Largest shift (Å) |
| --- | --- | --- | --- | --- | --- | --- | --- | --- |
| +xx | 0.444 | 0.063 | 0.081 | −0.006 | 0.001 | 0.005 | 0.124 | 0.017 |
| −xx | −0.457 | −0.066 | −0.081 | 0.007 | −0.001 | −0.005 | 0.126 | 0.017 |
| +yy | 0.063 | 0.183 | 0.094 | 0.022 | 0.000 | 0.002 | 0.051 | 0.015 |
| −yy | −0.067 | −0.194 | −0.097 | −0.024 | −0.001 | −0.002 | 0.053 | 0.016 |
| +zz | 0.080 | 0.094 | 0.251 | −0.022 | 0.000 | 0.003 | 0.070 | 0.017 |
| −zz | −0.082 | −0.097 | −0.258 | 0.023 | 0.000 | −0.003 | 0.071 | 0.018 |
| +yz | −0.007 | 0.022 | −0.022 | 0.068 | 0.000 | 0.001 | 0.019 | 0.013 |
| −yz | 0.006 | −0.024 | 0.023 | −0.067 | −0.001 | −0.002 | 0.018 | 0.021 |
| +xz | 0.000 | −0.001 | 0.000 | 0.001 | 0.089 | −0.026 | 0.025 | 0.018 |
| −xz | 0.000 | −0.002 | 0.001 | 0.000 | −0.089 | 0.026 | 0.025 | 0.018 |
| +xy | 0.005 | 0.001 | 0.003 | 0.002 | −0.026 | 0.035 | 0.010 | 0.015 |
| −xy | −0.004 | −0.002 | −0.003 | −0.002 | 0.026 | −0.035 | 0.010 | 0.015 |

Each column of the stiffness is the difference between two such stresses over 0.012. So C₁₁ = (0.444 − (−0.457))/0.012 = 75.1 GPa. Making the matrix symmetric and giving it the relaxed structure's symmetry changes no entry by more than 0.1 GPa.

| C (GPa) | xx | yy | zz | yz | xz | xy |
| --- | --- | --- | --- | --- | --- | --- |
| xx | 75.1 | 10.8 | 13.5 | −1.1 | 0.1 | 0.8 |
| yy | 10.8 | 31.4 | 15.9 | 3.8 | 0.1 | 0.3 |
| zz | 13.5 | 15.9 | 42.4 | −3.7 | 0.0 | 0.5 |
| yz | −1.1 | 3.8 | −3.7 | 11.2 | 0.1 | 0.3 |
| xz | 0.1 | 0.1 | 0.0 | 0.1 | 14.8 | −4.4 |
| xy | 0.8 | 0.3 | 0.5 | 0.3 | −4.4 | 5.9 |

Its least eigenvalue is 4.0 GPa, so it resists every strain. Its inverse is the compliance S, and one over the sum of S's upper left nine entries is the static bulk modulus under even pressure, 23.1 GPa.

#### Grüneisen parameters

The force constants were calculated again in each of the twelve strained cells. A mode with eigenvector e and angular frequency ω then has γᵢ = −⟨e|∂D/∂εᵢ|e⟩/(2ω²) = −∂ln ω/∂εᵢ, where D is the dynamical matrix, and its volume parameter is the mean of γ along x, y and z. The optical modes at Γ are these. Modes within 0.005 THz share their mean. No separate long-range electric term is added to the phonons, so the splitting of longitudinal from transverse optical modes is missing at Γ and rough near it.

| Mode | THz | Mostly | γ xx | γ yy | γ zz | γ volume |
| --- | --- | --- | --- | --- | --- | --- |
| 4 | 0.67 | Au 60% | −3.32 | 6.69 | −2.90 | 0.16 |
| 5 | 0.97 | Au 84% | −0.27 | −0.48 | 1.12 | 0.12 |
| 6 | 1.01 | Au 76% | −0.24 | 0.97 | −0.31 | 0.14 |
| 7 | 1.16 | Au 71% | 0.75 | −0.75 | −0.25 | −0.09 |
| 8 | 1.19 | Au 65% | −0.19 | 0.23 | 0.09 | 0.04 |
| 9 | 1.24 | Au 68% | 0.20 | 1.55 | −0.38 | 0.46 |
| 10 | 1.35 | Au 41% | 0.57 | 2.50 | 0.56 | 1.21 |
| 11 | 1.37 | Rb 49% | 3.22 | 3.59 | 1.28 | 2.70 |
| 12 | 1.47 | Au 87% | 1.11 | 0.60 | 0.85 | 0.85 |
| 13 | 1.53 | Au 62% | 1.55 | 1.97 | 0.95 | 1.49 |
| 14 | 1.64 | Au 74% | 0.86 | 1.48 | 0.71 | 1.02 |
| 15 | 1.65 | Au 53% | 1.54 | 0.90 | 1.33 | 1.25 |
| 16 | 1.77 | Rb 62% | 1.67 | 1.60 | 1.12 | 1.46 |
| 17 | 1.79 | Rb 64% | 1.36 | 1.66 | 1.14 | 1.39 |
| 18 | 1.90 | Rb 69% | 0.69 | 2.01 | 1.42 | 1.37 |
| 19 | 1.95 | Rb 54% | 0.96 | 1.65 | 1.53 | 1.38 |
| 20 | 2.07 | Rb 62% | 1.95 | 2.30 | 1.90 | 2.05 |
| 21 | 2.21 | Rb 68% | 2.38 | 2.24 | 1.90 | 2.18 |
| 22 | 2.30 | Rb 61% | 0.81 | 3.46 | 1.58 | 1.95 |
| 23 | 2.56 | Rb 78% | 0.95 | 1.85 | 1.79 | 1.53 |
| 24 | 2.62 | Rb 74% | 1.03 | 1.91 | 1.64 | 1.53 |
| 25 | 2.69 | Rb 58% | 0.88 | 2.30 | 2.20 | 1.79 |
| 26 | 2.85 | Rb 87% | 0.76 | 1.69 | 1.53 | 1.33 |
| 27 | 2.95 | Rb 68% | 1.16 | 3.11 | 1.22 | 1.83 |
| 28 | 3.45 | K 71% | 1.46 | 1.08 | 1.47 | 1.33 |
| 29 | 3.78 | K 59% | 0.98 | 0.87 | 1.37 | 1.07 |
| 30 | 4.09 | Mg 93% | −0.25 | 0.42 | 1.10 | 0.42 |
| 31 | 4.18 | Mg 79% | 0.73 | 1.60 | 1.02 | 1.12 |
| 32 | 4.24 | Mg 68% | 0.80 | 0.97 | 0.51 | 0.76 |
| 33 | 4.50 | Mg 91% | −0.21 | 0.63 | 0.92 | 0.45 |
| 34 | 4.86 | Mg 91% | 0.23 | 0.95 | 0.72 | 0.63 |
| 35 | 4.88 | Mg 91% | 0.23 | 0.54 | 0.84 | 0.53 |
| 36 | 4.94 | Mg 87% | 0.17 | 0.73 | 0.35 | 0.42 |
| 37 | 5.06 | Mg 94% | 0.66 | 0.52 | 0.61 | 0.60 |
| 38 | 5.12 | Mg 90% | −0.20 | 0.96 | 0.69 | 0.48 |
| 39 | 5.20 | Mg 80% | 0.31 | 1.15 | 0.76 | 0.74 |
| 40 | 5.48 | Mg 91% | −0.07 | 0.51 | 2.08 | 0.84 |
| 41 | 5.65 | Mg 92% | −0.11 | 0.88 | 1.13 | 0.63 |
| 42 | 5.66 | Mg 90% | 0.11 | 1.22 | 0.89 | 0.74 |
| 43 | 5.92 | Mg 96% | 0.83 | 0.14 | 0.77 | 0.58 |
| 44 | 6.10 | Mg 93% | −0.12 | 0.64 | 1.07 | 0.53 |
| 45 | 7.11 | H 71% | −1.61 | −2.13 | −1.47 | −1.74 |
| 46 | 7.22 | Mg 89% | 0.95 | 0.00 | 1.28 | 0.74 |
| 47 | 7.59 | Mg 98% | 0.10 | 0.54 | 1.60 | 0.75 |
| 48 | 7.75 | Mg 88% | −0.20 | 0.11 | 1.46 | 0.46 |
| 49 | 8.61 | Mg 93% | 0.17 | 0.58 | 1.52 | 0.76 |
| 50 | 8.98 | H 64% | 1.66 | 0.23 | 0.70 | 0.86 |
| 51 | 9.57 | Mg 76% | 1.50 | 0.31 | 0.49 | 0.77 |
| 52 | 10.00 | Mg 84% | 2.14 | 0.10 | 0.60 | 0.95 |
| 53 | 10.25 | Mg 95% | 2.50 | 0.07 | 0.00 | 0.86 |
| 54 | 10.27 | Mg 96% | 2.42 | 0.07 | 0.06 | 0.85 |
| 55 | 10.61 | Mg 69% | 2.28 | 0.50 | 0.33 | 1.03 |
| 56 | 10.63 | Mg 96% | 2.46 | 0.16 | 0.04 | 0.89 |
| 57 | 10.80 | H 65% | 1.99 | 0.98 | 0.62 | 1.20 |
| 58 | 11.43 | H 90% | 1.93 | 0.72 | 0.65 | 1.10 |
| 59 | 12.32 | H 94% | 0.02 | 0.45 | 1.02 | 0.50 |
| 60 | 14.74 | H 96% | 0.11 | 0.18 | 0.06 | 0.12 |
| 61 | 14.97 | H 94% | 0.05 | 0.17 | −0.13 | 0.03 |
| 62 | 15.19 | H 97% | −0.28 | 0.15 | 0.03 | −0.04 |
| 63 | 15.51 | H 95% | 0.03 | 0.07 | −0.24 | −0.05 |
| 64 | 15.78 | H 97% | 0.15 | 0.00 | 0.17 | 0.11 |
| 65 | 16.72 | H 97% | 0.70 | 1.47 | 0.65 | 0.94 |
| 66 | 16.85 | H 97% | 0.75 | 1.43 | 0.81 | 1.00 |
| 67 | 17.17 | H 98% | 0.59 | 0.11 | 1.00 | 0.57 |
| 68 | 17.49 | H 98% | 0.78 | 0.74 | 0.74 | 0.75 |
| 69 | 18.05 | H 99% | 0.28 | 0.05 | 0.11 | 0.15 |
| 70 | 18.26 | H 98% | 0.28 | 0.13 | 1.25 | 0.55 |
| 71 | 18.76 | H 98% | 0.46 | 0.95 | 0.23 | 0.54 |
| 72 | 19.31 | H 99% | −0.03 | 0.56 | −0.17 | 0.12 |
| 73 | 20.17 | H 98% | −0.05 | 0.40 | −0.07 | 0.09 |
| 74 | 20.46 | H 99% | 0.76 | 0.61 | 0.17 | 0.51 |
| 75 | 20.90 | H 97% | 0.27 | 0.04 | 0.56 | 0.29 |
| 76 | 21.63 | H 97% | 0.48 | 0.45 | 0.29 | 0.41 |
| 77 | 22.39 | H 99% | 0.07 | 0.35 | 0.22 | 0.21 |
| 78 | 23.25 | H 97% | 1.86 | 0.06 | 0.50 | 0.81 |
| 79 | 23.78 | H 97% | 1.11 | 0.36 | 0.76 | 0.74 |
| 80 | 24.69 | H 99% | 0.96 | 0.54 | 0.40 | 0.63 |
| 81 | 24.75 | H 99% | 0.73 | 0.52 | 0.64 | 0.63 |
| 82 | 24.97 | H 99% | 1.00 | 0.67 | 1.12 | 0.93 |
| 83 | 25.22 | H 99% | 0.60 | 0.40 | 0.44 | 0.48 |
| 84 | 26.07 | H 99% | 1.32 | 0.48 | 0.98 | 0.93 |
| 85 | 26.39 | H 98% | 0.34 | 0.47 | 1.34 | 0.72 |
| 86 | 26.80 | H 98% | 1.71 | 0.60 | 0.66 | 0.99 |
| 87 | 27.21 | H 98% | 1.16 | 0.59 | 1.13 | 0.96 |
| 88 | 27.32 | H 99% | 1.50 | 0.44 | 0.85 | 0.93 |
| 89 | 27.75 | H 99% | 1.39 | 0.52 | 0.63 | 0.85 |
| 90 | 27.78 | H 99% | 1.70 | 0.55 | 0.32 | 0.86 |
| 91 | 28.12 | H 98% | 1.55 | 0.56 | 0.75 | 0.95 |
| 92 | 28.15 | H 99% | 0.59 | 1.03 | 0.56 | 0.73 |
| 93 | 28.76 | H 99% | 0.61 | 0.79 | 0.71 | 0.71 |
| 94 | 29.11 | H 98% | 0.97 | 0.66 | 0.75 | 0.79 |
| 95 | 29.24 | H 98% | 0.86 | 0.78 | 0.53 | 0.72 |
| 96 | 29.45 | H 98% | 0.96 | 0.75 | 0.77 | 0.83 |
| 97 | 29.68 | H 98% | 0.94 | 0.68 | 0.50 | 0.71 |
| 98 | 29.77 | H 99% | 1.43 | 0.40 | 0.45 | 0.76 |
| 99 | 30.36 | H 95% | 1.56 | 0.37 | 0.37 | 0.77 |
| 100 | 31.55 | H 98% | 1.46 | 0.15 | 0.54 | 0.72 |
| 101 | 31.77 | H 99% | 1.24 | 0.36 | 1.06 | 0.89 |
| 102 | 31.91 | H 98% | 1.51 | 0.46 | 0.46 | 0.81 |
| 103 | 32.94 | H 98% | 1.22 | 0.41 | 0.50 | 0.71 |
| 104 | 33.15 | H 99% | 0.83 | 0.39 | 0.77 | 0.66 |
| 105 | 33.27 | H 99% | 1.13 | 0.23 | 0.75 | 0.70 |
| 106 | 33.36 | H 99% | 0.84 | 0.36 | 0.77 | 0.66 |
| 107 | 33.56 | H 99% | 0.77 | 0.28 | 0.79 | 0.61 |
| 108 | 33.63 | H 98% | 0.93 | 0.37 | 0.43 | 0.58 |
| 109 | 33.73 | H 100% | 0.78 | 0.37 | 0.77 | 0.64 |
| 110 | 33.91 | H 99% | 1.27 | 0.17 | 0.47 | 0.64 |
| 111 | 34.15 | H 98% | 1.23 | 0.37 | 1.06 | 0.89 |
| 112 | 34.54 | H 99% | 0.65 | 0.32 | 0.44 | 0.47 |
| 113 | 34.95 | H 99% | 1.17 | 0.59 | 0.71 | 0.83 |
| 114 | 35.38 | H 99% | 0.88 | 0.54 | 0.19 | 0.54 |
| 115 | 35.88 | H 99% | 1.07 | 0.41 | 0.32 | 0.60 |
| 116 | 36.03 | H 99% | 1.02 | 0.31 | 0.31 | 0.54 |
| 117 | 36.52 | H 100% | 1.16 | 0.43 | 0.36 | 0.65 |
| 118 | 36.64 | H 99% | 0.92 | 0.38 | 0.48 | 0.59 |
| 119 | 36.82 | H 99% | 0.91 | 0.42 | 0.31 | 0.55 |
| 120 | 37.99 | H 99% | 1.18 | 0.37 | 0.34 | 0.63 |
| 121 | 38.37 | H 99% | 0.94 | 0.14 | 0.38 | 0.49 |
| 122 | 38.99 | H 99% | 0.82 | 0.21 | 0.98 | 0.67 |
| 123 | 39.48 | H 99% | 1.08 | 0.37 | 0.44 | 0.63 |
| 124 | 40.23 | H 99% | 1.03 | 0.33 | 0.48 | 0.61 |
| 125 | 41.49 | H 100% | 0.67 | 0.22 | 1.59 | 0.83 |
| 126 | 42.46 | H 100% | 0.70 | 0.26 | 1.70 | 0.89 |
| 127 | 43.18 | H 99% | 0.69 | 0.25 | 1.66 | 0.87 |
| 128 | 53.87 | H 99% | 0.16 | 0.40 | 0.39 | 0.32 |
| 129 | 55.19 | H 99% | 0.08 | 0.26 | 0.21 | 0.18 |
| 130 | 55.24 | H 99% | 0.12 | 0.24 | 0.23 | 0.20 |
| 131 | 55.62 | H 99% | 0.16 | 0.21 | 0.21 | 0.19 |
| 132 | 60.44 | H 100% | 0.03 | 0.34 | 0.35 | 0.24 |
| 133 | 63.37 | H 100% | −0.15 | 0.11 | 0.09 | 0.02 |
| 134 | 63.75 | H 100% | 0.13 | 0.13 | 0.16 | 0.14 |
| 135 | 63.88 | H 100% | 0.12 | 0.14 | 0.16 | 0.14 |

Over the whole mesh, with the branches numbered by frequency at each wave vector:

| Branch | Range (THz) | Mean γ | Its standard deviation | Heat capacity at 300 K (k) | Mostly |
| --- | --- | --- | --- | --- | --- |
| 1 | 0.20 to 0.65 | 0.02 | 0.78 | 0.999 | Au 65% |
| 2 | 0.25 to 0.78 | −0.06 | 0.61 | 0.999 | Au 69% |
| 3 | 0.35 to 0.88 | 0.29 | 0.53 | 0.999 | Au 71% |
| 4 | 0.68 to 0.96 | 0.01 | 0.56 | 0.998 | Au 73% |
| 5 | 0.93 to 1.05 | 0.29 | 0.40 | 0.998 | Au 76% |
| 6 | 1.00 to 1.10 | 0.56 | 0.41 | 0.998 | Au 73% |
| 7 | 1.06 to 1.19 | 0.39 | 0.45 | 0.997 | Au 72% |
| 8 | 1.13 to 1.26 | 0.54 | 0.29 | 0.997 | Au 69% |
| 9 | 1.19 to 1.32 | 0.64 | 0.23 | 0.997 | Au 75% |
| 10 | 1.30 to 1.42 | 0.97 | 0.38 | 0.996 | Au 72% |
| 11 | 1.32 to 1.46 | 1.37 | 0.44 | 0.996 | Au 66% |
| 12 | 1.43 to 1.57 | 1.58 | 0.35 | 0.995 | Au 64% |
| 13 | 1.53 to 1.65 | 1.64 | 0.31 | 0.995 | Au 64% |
| 14 | 1.60 to 1.80 | 1.59 | 0.29 | 0.994 | Au 51% |
| 15 | 1.66 to 1.94 | 1.51 | 0.20 | 0.993 | Rb 63% |
| 16 | 1.76 to 2.02 | 1.65 | 0.22 | 0.992 | Rb 65% |
| 17 | 1.82 to 2.10 | 1.68 | 0.23 | 0.991 | Rb 68% |
| 18 | 1.91 to 2.18 | 1.78 | 0.18 | 0.991 | Rb 68% |
| 19 | 1.97 to 2.28 | 1.88 | 0.28 | 0.990 | Rb 62% |
| 20 | 2.08 to 2.33 | 1.77 | 0.17 | 0.989 | Rb 62% |
| 21 | 2.22 to 2.48 | 1.63 | 0.27 | 0.988 | Rb 65% |
| 22 | 2.31 to 2.55 | 1.57 | 0.19 | 0.987 | Rb 60% |
| 23 | 2.44 to 2.67 | 1.61 | 0.14 | 0.986 | Rb 64% |
| 24 | 2.54 to 2.81 | 1.50 | 0.14 | 0.985 | Rb 67% |
| 25 | 2.64 to 2.94 | 1.52 | 0.20 | 0.983 | Rb 64% |
| 26 | 2.83 to 3.36 | 1.37 | 0.33 | 0.981 | Rb 47% |
| 27 | 2.90 to 3.49 | 1.31 | 0.28 | 0.978 | K 41% |
| 28 | 3.37 to 3.79 | 0.95 | 0.30 | 0.974 | Mg 45% |
| 29 | 3.50 to 3.96 | 0.96 | 0.21 | 0.969 | Mg 48% |
| 30 | 3.85 to 4.15 | 0.90 | 0.22 | 0.967 | Mg 63% |
| 31 | 4.01 to 4.33 | 0.89 | 0.27 | 0.964 | Mg 68% |
| 32 | 4.18 to 4.52 | 0.70 | 0.19 | 0.961 | Mg 79% |
| 33 | 4.49 to 4.72 | 0.58 | 0.15 | 0.956 | Mg 90% |
| 34 | 4.65 to 4.85 | 0.70 | 0.14 | 0.953 | Mg 88% |
| 35 | 4.73 to 5.01 | 0.62 | 0.12 | 0.951 | Mg 85% |
| 36 | 4.92 to 5.18 | 0.58 | 0.11 | 0.948 | Mg 87% |
| 37 | 5.06 to 5.38 | 0.58 | 0.10 | 0.945 | Mg 89% |
| 38 | 5.11 to 5.57 | 0.65 | 0.09 | 0.942 | Mg 91% |
| 39 | 5.17 to 5.75 | 0.62 | 0.13 | 0.938 | Mg 91% |
| 40 | 5.44 to 5.88 | 0.55 | 0.11 | 0.934 | Mg 94% |
| 41 | 5.57 to 6.14 | 0.59 | 0.08 | 0.931 | Mg 93% |
| 42 | 5.66 to 6.34 | 0.62 | 0.06 | 0.927 | Mg 95% |
| 43 | 5.90 to 6.49 | 0.64 | 0.06 | 0.923 | Mg 95% |
| 44 | 6.09 to 6.61 | 0.65 | 0.10 | 0.918 | Mg 93% |
| 45 | 6.64 to 7.17 | 0.57 | 0.45 | 0.905 | Mg 88% |
| 46 | 6.72 to 7.28 | 0.27 | 0.50 | 0.901 | Mg 83% |
| 47 | 7.14 to 7.68 | 0.03 | 0.66 | 0.891 | Mg 71% |
| 48 | 7.20 to 7.98 | 0.48 | 0.31 | 0.885 | Mg 84% |
| 49 | 7.73 to 8.80 | 0.07 | 0.90 | 0.867 | Mg 61% |
| 50 | 7.98 to 9.01 | 0.77 | 0.06 | 0.856 | Mg 82% |
| 51 | 8.53 to 9.48 | 0.82 | 0.09 | 0.845 | Mg 76% |
| 52 | 8.58 to 9.94 | 0.81 | 0.07 | 0.837 | Mg 87% |
| 53 | 9.13 to 10.14 | 0.99 | 0.13 | 0.827 | Mg 56% |
| 54 | 10.31 to 10.72 | 0.98 | 0.07 | 0.795 | Mg 77% |
| 55 | 10.59 to 10.90 | 1.25 | 0.22 | 0.785 | H 70% |
| 56 | 10.73 to 11.53 | 1.05 | 0.16 | 0.770 | H 53% |
| 57 | 10.93 to 11.77 | 0.87 | 0.02 | 0.763 | Mg 87% |
| 58 | 11.44 to 11.87 | 0.94 | 0.12 | 0.755 | Mg 55% |
| 59 | 12.19 to 12.38 | 0.44 | 0.04 | 0.732 | H 92% |
| 60 | 14.57 to 14.79 | 0.07 | 0.04 | 0.644 | H 96% |
| 61 | 14.89 to 15.30 | 0.07 | 0.07 | 0.631 | H 95% |
| 62 | 15.15 to 15.50 | −0.04 | 0.06 | 0.622 | H 95% |
| 63 | 15.54 to 15.96 | −0.06 | 0.08 | 0.604 | H 97% |
| 64 | 15.79 to 16.63 | 0.20 | 0.14 | 0.586 | H 97% |
| 65 | 16.68 to 16.75 | 0.95 | 0.03 | 0.569 | H 97% |
| 66 | 16.79 to 16.86 | 0.98 | 0.04 | 0.565 | H 97% |
| 67 | 17.18 to 17.36 | 0.60 | 0.05 | 0.549 | H 98% |
| 68 | 17.49 to 17.58 | 0.70 | 0.05 | 0.540 | H 98% |
| 69 | 17.88 to 18.07 | 0.21 | 0.06 | 0.523 | H 99% |
| 70 | 18.22 to 18.44 | 0.51 | 0.05 | 0.512 | H 98% |
| 71 | 18.77 to 18.91 | 0.62 | 0.07 | 0.493 | H 98% |
| 72 | 19.22 to 19.34 | −0.03 | 0.07 | 0.478 | H 99% |
| 73 | 20.06 to 20.43 | 0.22 | 0.05 | 0.447 | H 99% |
| 74 | 20.36 to 20.73 | 0.41 | 0.06 | 0.435 | H 98% |
| 75 | 20.84 to 21.29 | 0.37 | 0.04 | 0.421 | H 98% |
| 76 | 21.45 to 22.39 | 0.36 | 0.10 | 0.391 | H 97% |
| 77 | 22.40 to 23.14 | 0.26 | 0.16 | 0.368 | H 98% |
| 78 | 23.26 to 24.11 | 0.67 | 0.06 | 0.337 | H 97% |
| 79 | 23.75 to 24.76 | 0.68 | 0.06 | 0.322 | H 98% |
| 80 | 24.62 to 24.89 | 0.61 | 0.03 | 0.311 | H 99% |
| 81 | 24.74 to 25.18 | 0.54 | 0.06 | 0.306 | H 99% |
| 82 | 24.88 to 25.43 | 0.67 | 0.18 | 0.300 | H 99% |
| 83 | 25.21 to 25.75 | 0.69 | 0.16 | 0.293 | H 99% |
| 84 | 25.76 to 26.55 | 0.85 | 0.08 | 0.275 | H 99% |
| 85 | 26.26 to 26.84 | 0.87 | 0.07 | 0.265 | H 98% |
| 86 | 26.68 to 27.19 | 0.99 | 0.03 | 0.258 | H 98% |
| 87 | 26.88 to 27.61 | 0.91 | 0.07 | 0.251 | H 99% |
| 88 | 27.34 to 27.87 | 0.86 | 0.04 | 0.243 | H 98% |
| 89 | 27.67 to 28.03 | 0.85 | 0.05 | 0.235 | H 99% |
| 90 | 27.87 to 28.31 | 0.83 | 0.04 | 0.231 | H 99% |
| 91 | 28.10 to 28.55 | 0.83 | 0.05 | 0.226 | H 98% |
| 92 | 28.19 to 28.76 | 0.83 | 0.05 | 0.222 | H 98% |
| 93 | 28.72 to 28.96 | 0.69 | 0.04 | 0.215 | H 99% |
| 94 | 28.96 to 29.33 | 0.75 | 0.03 | 0.209 | H 98% |
| 95 | 29.19 to 29.42 | 0.76 | 0.03 | 0.206 | H 98% |
| 96 | 29.39 to 29.58 | 0.76 | 0.03 | 0.203 | H 98% |
| 97 | 29.58 to 29.85 | 0.78 | 0.04 | 0.199 | H 98% |
| 98 | 29.78 to 30.69 | 0.82 | 0.10 | 0.189 | H 99% |
| 99 | 30.60 to 31.51 | 0.78 | 0.06 | 0.174 | H 98% |
| 100 | 31.09 to 31.78 | 0.76 | 0.10 | 0.168 | H 98% |
| 101 | 31.55 to 32.05 | 0.79 | 0.05 | 0.162 | H 98% |
| 102 | 31.83 to 32.55 | 0.77 | 0.09 | 0.157 | H 98% |
| 103 | 32.21 to 32.98 | 0.70 | 0.04 | 0.150 | H 99% |
| 104 | 32.54 to 33.21 | 0.77 | 0.08 | 0.147 | H 99% |
| 105 | 32.83 to 33.27 | 0.70 | 0.04 | 0.143 | H 99% |
| 106 | 33.09 to 33.57 | 0.65 | 0.07 | 0.139 | H 99% |
| 107 | 33.41 to 33.89 | 0.62 | 0.09 | 0.134 | H 98% |
| 108 | 33.56 to 34.06 | 0.61 | 0.06 | 0.132 | H 99% |
| 109 | 33.74 to 34.44 | 0.61 | 0.11 | 0.128 | H 99% |
| 110 | 33.91 to 34.59 | 0.64 | 0.07 | 0.125 | H 99% |
| 111 | 34.17 to 34.85 | 0.70 | 0.12 | 0.122 | H 99% |
| 112 | 34.56 to 35.11 | 0.62 | 0.07 | 0.118 | H 99% |
| 113 | 34.96 to 35.49 | 0.65 | 0.07 | 0.114 | H 99% |
| 114 | 35.36 to 35.73 | 0.62 | 0.05 | 0.111 | H 99% |
| 115 | 35.72 to 35.92 | 0.57 | 0.04 | 0.107 | H 99% |
| 116 | 35.81 to 36.16 | 0.59 | 0.03 | 0.105 | H 99% |
| 117 | 36.25 to 36.51 | 0.61 | 0.02 | 0.101 | H 99% |
| 118 | 36.45 to 36.72 | 0.56 | 0.03 | 0.099 | H 99% |
| 119 | 36.59 to 37.31 | 0.55 | 0.04 | 0.096 | H 99% |
| 120 | 37.38 to 38.07 | 0.58 | 0.02 | 0.088 | H 98% |
| 121 | 38.32 to 38.66 | 0.60 | 0.08 | 0.081 | H 99% |
| 122 | 38.68 to 39.01 | 0.61 | 0.08 | 0.078 | H 99% |
| 123 | 39.36 to 39.50 | 0.71 | 0.04 | 0.073 | H 99% |
| 124 | 40.16 to 40.36 | 0.62 | 0.01 | 0.066 | H 99% |
| 125 | 41.49 to 41.58 | 0.82 | 0.01 | 0.058 | H 100% |
| 126 | 42.45 to 42.58 | 0.87 | 0.01 | 0.051 | H 100% |
| 127 | 43.07 to 43.25 | 0.87 | 0.01 | 0.048 | H 100% |
| 128 | 53.88 to 54.04 | 0.30 | 0.00 | 0.013 | H 99% |
| 129 | 55.14 to 55.26 | 0.20 | 0.01 | 0.011 | H 99% |
| 130 | 55.24 to 55.44 | 0.18 | 0.01 | 0.011 | H 99% |
| 131 | 55.56 to 56.01 | 0.19 | 0.01 | 0.011 | H 99% |
| 132 | 60.39 to 60.44 | 0.24 | 0.00 | 0.006 | H 100% |
| 133 | 63.34 to 63.37 | 0.02 | 0.00 | 0.004 | H 100% |
| 134 | 63.74 to 63.76 | 0.14 | 0.00 | 0.004 | H 100% |
| 135 | 63.86 to 63.89 | 0.14 | 0.00 | 0.004 | H 100% |

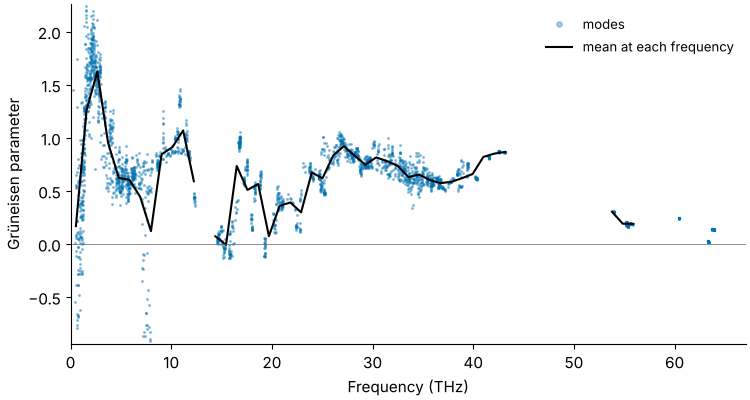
The volume Grüneisen parameters of 2,500 modes of S5 picked at random from the mesh, of which 14 lie outside the plot. A positive one softens as the crystal swells. Modes with a negative one hold 6.8% of the heat capacity at 300 K.

#### Expansion to first order

Warming at a fixed cell builds up a thermal pressure, positive in compression, whose slope with temperature is Σ c·γᵢ/V over the modes, where c is a mode's heat capacity. Letting the cell yield turns that into α = S·Σ c·γ/V. At 300 K, Cv = 1.6293 k per atom and V = 14.824 Å³ per atom, so Cv/V = 1.5175 MPa/K.

| Direction | γ, weighted by heat capacity | Thermal pressure's slope (MPa/K) | α (10⁻⁶/K) |
| --- | --- | --- | --- |
| xx | 0.759 | 1.153 | 7.40 |
| yy | 0.923 | 1.400 | 38.82 |
| zz | 0.750 | 1.138 | 8.09 |
| yz | −0.006 | −0.009 | −12.61 |
| xz | 0.054 | 0.082 | 24.22 |
| xy | 0.188 | 0.285 | 63.73 |

The first three add up to a volume coefficient of 54.3×10⁻⁶/K, and the shears are engineering strains. The tensor's principal values are −19.2, 14.9, 58.7×10⁻⁶/K. Zero-point motion alone swells the static cell by 3.00% in volume. The heat capacity at constant pressure adds T·V·α·C·α, which is 0.0297 k per atom at 300 K.

| T (K) | γ = αBV/Cv | α along a (10⁻⁶/K) | along b | along c | α volume | Volume over the static one (%) | Cp (J/(K mol of atoms)) |
| --- | --- | --- | --- | --- | --- | --- | --- |
| 30 | 1.032 | −0.07 | 16.72 | 0.65 | 14.37 | 3.019 | 2.875 |
| 40 | 1.094 | 0.37 | 21.02 | 1.74 | 20.19 | 3.036 | 3.811 |
| 50 | 1.105 | 0.68 | 24.11 | 2.77 | 24.67 | 3.059 | 4.614 |
| 75 | 1.068 | 1.31 | 28.53 | 4.97 | 32.09 | 3.130 | 6.222 |
| 100 | 1.021 | 2.00 | 30.70 | 6.63 | 36.65 | 3.217 | 7.439 |
| 125 | 0.982 | 2.71 | 32.04 | 7.85 | 39.86 | 3.313 | 8.427 |
| 150 | 0.949 | 3.39 | 33.06 | 8.81 | 42.40 | 3.416 | 9.289 |
| 200 | 0.896 | 4.69 | 34.78 | 10.33 | 46.66 | 3.638 | 10.859 |
| 250 | 0.856 | 6.00 | 36.30 | 11.68 | 50.58 | 3.882 | 12.357 |
| 300 | 0.826 | 7.33 | 37.63 | 12.99 | 54.31 | 4.144 | 13.794 |
| 350 | 0.803 | 8.60 | 38.77 | 14.22 | 57.76 | 4.424 | 15.136 |
| 400 | 0.786 | 9.77 | 39.72 | 15.35 | 60.87 | 4.721 | 16.358 |
| 450 | 0.772 | 10.80 | 40.51 | 16.35 | 63.59 | 5.032 | 17.453 |
| 500 | 0.761 | 11.69 | 41.17 | 17.24 | 65.95 | 5.356 | 18.425 |

Under 30 K the mesh is too coarse for the few modes that count. By 600 K the strain from warming has passed 1.7% in the mean or 3% in one direction, and a theory of first order gives no value.

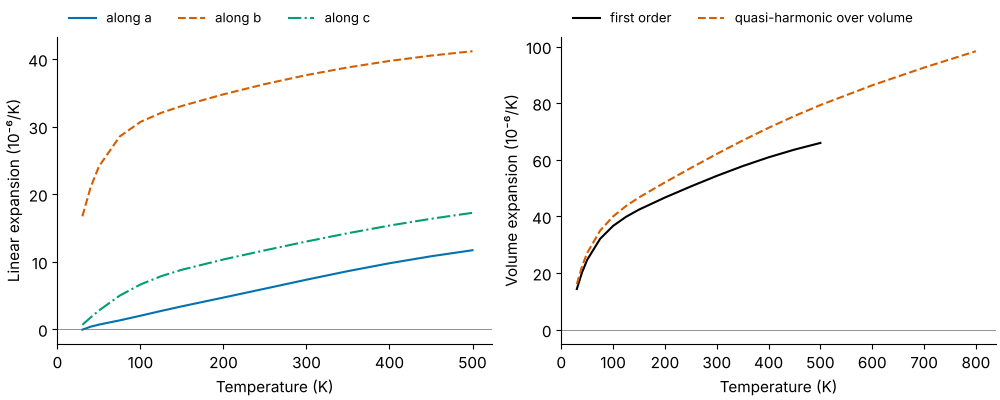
The coefficients of thermal expansion of S5, along the conventional cell's axes to first order (left) and of its volume (right). The first-order curves end before the strain from warming passes 1.7% in the mean or 3% in one direction. The quasi-harmonic curve ends where its least free energy leaves the volumes in the fit, or at 1,000 K.

#### The quasi-harmonic approximation over volume

At each of these volumes the cell's shape and the atoms were relaxed in the static potential, and the phonons were calculated again. Energies are in meV per atom, the static one being measured from the static minimum.

| Change (%) | Volume (Å³/atom) | Static energy | Static pressure (GPa) | Lowest mode (THz) | Mean (THz) | Phonons' free energy at 0 K | 300 K | 600 K | 900 K | In the fit |
| --- | --- | --- | --- | --- | --- | --- | --- | --- | --- | --- |
| −3.5 | 14.305 | 1.39 | 0.886 | 0.22 | 20.250 | 125.62 | 94.07 | 17.97 | −88.24 | yes |
| −2.0 | 14.527 | 0.44 | 0.487 | 0.22 | 20.076 | 124.54 | 92.53 | 15.69 | −91.37 | yes |
| −1.0 | 14.676 | 0.11 | 0.237 | 0.21 | 19.972 | 123.90 | 91.70 | 14.52 | −92.95 | yes |
| 0.0 | 14.824 | 0.00 | 0.000 | 0.21 | 19.865 | 123.23 | 90.74 | 13.11 | −94.89 | yes |
| 1.0 | 14.972 | 0.10 | −0.224 | 0.21 | 19.765 | 122.61 | 89.93 | 11.95 | −96.46 | yes |
| 2.0 | 15.120 | 0.41 | −0.437 | 0.21 | 19.668 | 122.01 | 89.13 | 10.80 | −98.01 | yes |
| 3.5 | 15.343 | 1.23 | −0.734 | 0.20 | 19.524 | 121.12 | 87.88 | 8.96 | −100.53 | yes |
| 5.0 | 15.565 | 2.44 | −1.006 | 0.20 | 19.385 | 120.25 | 86.61 | 7.06 | −103.16 | yes |
| 7.0 | 15.862 | 4.60 | −1.327 | 0.18 | 19.212 | 119.18 | 85.03 | 4.66 | −106.48 | yes |
| 9.5 | 16.232 | 8.08 | −1.666 | 0.16 | 19.012 | 117.94 | 83.11 | 1.71 | −110.59 | yes |

The static energy is fitted by a third-order Birch–Murnaghan curve, which gives the calculated pressures within 0.02 GPa, and the phonons' free energy by a parabola, which misses it at 300 K by at most 0.083 meV per atom. Their sum F is least at the equilibrium volume. There B = V·∂²F/∂V², α = (∂s/∂V)/B with s the entropy, and Cp = Cv + T·V·B·α².

| T (K) | Volume (Å³/atom) | B (GPa) | α volume (10⁻⁶/K) | The same to first order | Cp (J/(K mol of atoms)) |
| --- | --- | --- | --- | --- | --- |
| 0 | 15.2681 | 21.9 | 0.0 | 0.0 | 0.000 |
| 50 | 15.2777 | 21.8 | 27.1 | 24.7 | 4.726 |
| 75 | 15.2898 | 21.6 | 35.0 | 32.1 | 6.317 |
| 100 | 15.3038 | 21.5 | 40.0 | 36.6 | 7.521 |
| 125 | 15.3201 | 21.4 | 43.7 | 39.9 | 8.503 |
| 150 | 15.3375 | 21.2 | 46.7 | 42.4 | 9.366 |
| 200 | 15.3751 | 21.0 | 52.0 | 46.7 | 10.954 |
| 250 | 15.4175 | 20.6 | 57.1 | 50.6 | 12.481 |
| 300 | 15.4632 | 20.3 | 62.1 | 54.3 | 13.949 |
| 350 | 15.5133 | 20.0 | 66.8 | 57.8 | 15.317 |
| 400 | 15.5668 | 19.7 | 71.3 | 60.9 | 16.561 |
| 450 | 15.6241 | 19.3 | 75.5 | 63.6 | 17.673 |
| 500 | 15.6848 | 18.9 | 79.3 | 66.0 | 18.660 |
| 600 | 15.8154 | 18.2 | 86.3 | none | 20.309 |
| 700 | 15.9575 | 17.5 | 92.5 | none | 21.617 |
| 800 | 16.1103 | 16.8 | 98.3 | none | 22.679 |

By 900 K the least free energy has left the volumes in the fit, and no value is given.

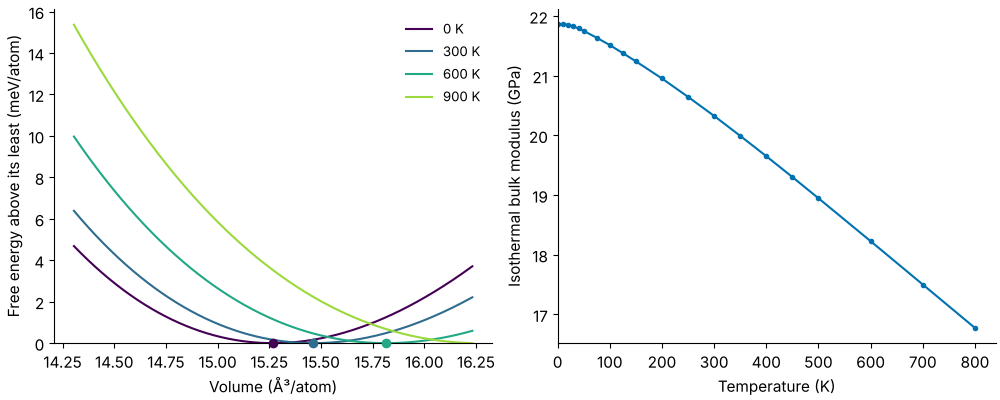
The fitted quasi-harmonic free energy of S5 against volume, each curve measured from its own lowest value, with a dot on each minimum that lies inside the range (left). The bulk modulus is the curvature at the minimum (right).

#### Error bars

The first-order calculation was repeated with a supercell of 1350 atoms, a mesh of 6×4×6 and strains of ±1.0%. Its lowest mode is 0.28 THz. At 300 K the two runs give the following.

| Run | α along a (10⁻⁶/K) | along b | along c | α volume | γ = αBV/Cv | Static B (GPa) | Cp (J/(K mol of atoms)) | Entropy (J/(K mol of atoms)) |
| --- | --- | --- | --- | --- | --- | --- | --- | --- |
| Main | 7.33 | 37.63 | 12.99 | 54.31 | 0.83 | 23.08 | 13.79 | 18.95 |
| Repeated | 8.63 | 26.59 | 9.36 | 49.58 | 0.75 | 23.09 | 13.75 | 18.95 |

The fit over volume was repeated without an outer volume.

| Fit | B (GPa) | α volume (10⁻⁶/K) |
| --- | --- | --- |
| All volumes | 20.33 | 62.06 |
| Without the smallest | 19.80 | 63.49 |
| Without the largest | 20.83 | 59.14 |

| Value | Source | Arithmetic | Change |
| --- | --- | --- | --- |
| Volume expansion, first order (10⁻⁶/K) | supercell, mesh and strain | 49.58 − 54.31 | −4.73 |
| Volume expansion, first order (10⁻⁶/K) | the two theories | 62.06 − 54.31 | 7.75 |
| Volume expansion, quasi-harmonic over volume (10⁻⁶/K) | the two theories | 54.31 − 62.06 | −7.75 |
| Volume expansion, quasi-harmonic over volume (10⁻⁶/K) | the fit's range | 59.14 − 62.06 | −2.92 |
| Grüneisen parameter, αBV/Cv | supercell, mesh and strain | 0.75 − 0.83 | −0.08 |
| Grüneisen parameter, αBV/Cv | the two theories | 7.75 × 0.0152, which is BV/Cv in 10⁶ K | 0.12 |
| Cp (J/(K mol of atoms)) | supercell, mesh and strain | 13.75 − 13.79 | −0.04 |
| Cp (J/(K mol of atoms)) | the expansion's bar | 2 × 9.08/92.73 × 0.25, which is Cp − Cv; 92.73 is the sum of the principal expansions without their signs | 0.05 |
| Vibrational entropy (J/(K mol of atoms)) | supercell, mesh and strain | 18.95 − 18.95 | 0.00 |
| Static bulk modulus (GPa) | supercell, mesh and strain | 23.09 − 23.08 | 0.01 |
| Bulk modulus, quasi-harmonic over volume (GPa) | the fit's range | 19.80 − 20.33 | −0.53 |

A value's bar is the root of the sum of the squares of its changes, and at least one in the last place that is printed.

### The polymorph's values

| At 300 K | Value | Error bar | The bar covers |
| --- | --- | --- | --- |
| Volume expansion, first order (10⁻⁶/K) | 54.3 | ±9.1 | supercell, mesh and strain; the two theories |
| Volume expansion, quasi-harmonic over volume (10⁻⁶/K) | 62.1 | ±8.3 | the two theories; the fit's range |
| Grüneisen parameter, αBV/Cv | 0.83 | ±0.14 | supercell, mesh and strain; the two theories |
| Cp (J/(K mol of atoms)) | 13.79 | ±0.06 | supercell, mesh and strain; the expansion's bar |
| Vibrational entropy (J/(K mol of atoms)) | 18.95 | ±0.01 | supercell, mesh and strain |
| Static bulk modulus (GPa) | 23.1 | ±0.1 | supercell, mesh and strain |
| Bulk modulus, quasi-harmonic over volume (GPa) | 20.3 | ±0.5 | the fit's range |
| Cp (J/(g K)) | 0.439 | ±0.002 | supercell, mesh and strain; the expansion's bar |
| Debye temperature of the hot limit, from the mean square frequency (K) | 1591 | not calculated | nothing |

The linear expansion of S5 at 300 K, to first order and in 10⁻⁶/K, is:

| Run | Along a | Along b | Along c | Least principal value | Middle | Greatest |
| --- | --- | --- | --- | --- | --- | --- |
| Main | 7.3 | 37.6 | 13.0 | −19.2 | 14.9 | 58.7 |
| Repeated with other settings | 8.6 | 26.6 | 9.4 | −11.9 | 12.8 | 48.7 |

As a test, six supercells were drawn from the harmonic phonons' own distribution of displacements, with zero-point motion. This is the rms force that the harmonic constants miss in them, as a share of the whole, at the first of 100, 300 and 600 K where it passes 40%. The test's supercell is smaller than the phonons', and has harmonic constants of its own. A large share need not shift an element's mean frequency much.

| T (K) | All atoms of S5 | H | Mg | K | Rb | Au |
| --- | --- | --- | --- | --- | --- | --- |
| 100 | 39% | 37% | 42% | 40% | 35% | 43% |
| 300 | 45% | 44% | 46% | 41% | 49% | 45% |

No bar covers anharmonicity beyond the quasi-harmonic level or the functional's error. In S5 45% of the rms force at 300 K isn't harmonic, so its values at that temperature and above are rough. For Au in S5 43% of the rms force isn't harmonic at 100 K, so that element's motion is rough from there. No separate long-range electric term is added to the phonons, so the splitting of longitudinal from transverse optical modes is missing at Γ and rough near it. Values above room temperature assume that the phase survives.

## Thermal conductivity of the lattice of polymorph S5

The phonons here are calculated in the learned interatomic potential that was used for the structure search.

Phonons carry heat in two ways. Each mode travels as a particle until it is scattered, which gives κ = Σ c·v·v·τ/V from its heat capacity c, group velocity v and lifetime τ. Where branches lie closer together than their widths, heat also passes between them like a wave. That second part, the coherence, comes from the terms of the Green–Kubo formula that join two different branches at one wave vector, each weighted by a Lorentzian of their difference in frequency with the sum of their widths. It is negligible in simple crystals, but its share grows with temperature, and it can dominate in large or soft cells. Both need the modes' widths, and so the cubic part of the energy.

### Polymorph S5

The structure (45 atoms in the primitive cell) is at rest in the potential, and its harmonic constants come from a supercell of 2970 atoms.

#### How anharmonic it is

Six supercells were drawn at each temperature from the harmonic phonons' own distribution of displacements, with zero-point motion and without modes under 0.3 THz. The measure is the rms of the force that the harmonic constants miss, over the rms of the whole force. The test's supercell is smaller than the phonons', and has harmonic constants of its own. Perturbation theory is taken here to be rough where that passes 0.4.

| T (K) | All atoms | H | Mg | K | Rb | Au |
| --- | --- | --- | --- | --- | --- | --- |
| 100 | 0.390 | 0.367 | 0.421 | 0.398 | 0.351 | 0.428 |
| 300 | 0.446 | 0.438 | 0.461 | 0.410 | 0.488 | 0.452 |
| 600 | 0.542 | 0.542 | 0.467 | 0.591 | 0.720 | 0.576 |

#### Third-order force constants

Each atom of the primitive cell was moved by ±0.03 Å along each axis, together with each atom within 5.10 Å of it, in a supercell of 180 atoms. That took 64,476 supercells. From the force F on a third atom, Φ = −[F(+,+) − F(+,−) − F(−,+) + F(−,−)]/(4h²), where h is the step. The constants were kept for the 36,129 ordered sets of three atoms, the first in the primitive cell, that all lie within that range of one another. They should not depend on the order of the three, and averaging over the orders changed them by 0.92%. They should also sum to zero over any one atom, since moving the whole crystal costs nothing. The cut-off breaks that rule slightly, and restoring it changed them by 0.67%.

#### Widths

A mode decays into two others, or merges with one, at a rate given by the golden rule, and its width is that rate over 2π. The sum runs over a mesh of 100 wave vectors, of which 51 are distinct, with tetrahedra for the conservation of energy. Natural isotopes add a width that doesn't depend on temperature. Widths here are full widths in THz, and a lifetime is τ = 1/(2π × width). These are the optical modes at Γ. The rule fails for a mode that is wider than its frequency, and overstates the isotopes' width in a flat branch. No separate long-range electric term is added to the phonons, so the splitting of longitudinal from transverse optical modes is missing at Γ and rough near it.

| Mode | THz | Width at 100 K | 300 K | 600 K | From isotopes | Lifetime at 300 K (ps) |
| --- | --- | --- | --- | --- | --- | --- |
| 4 | 0.67 | 0.0544 | 0.1689 | 0.3405 | 0.0000 | 0.942 |
| 5 | 0.97 | 0.0224 | 0.0707 | 0.1431 | 0.0000 | 2.25 |
| 6 | 1.01 | 0.0213 | 0.0682 | 0.1393 | 0.0000 | 2.33 |
| 7 | 1.16 | 0.0174 | 0.0546 | 0.1105 | 0.0000 | 2.91 |
| 8 | 1.19 | 0.0179 | 0.0558 | 0.1128 | 0.0001 | 2.85 |
| 9 | 1.24 | 0.0549 | 0.1690 | 0.3410 | 0.0000 | 0.942 |
| 10 | 1.35 | 0.0314 | 0.0989 | 0.2010 | 0.0001 | 1.61 |
| 11 | 1.37 | 0.0552 | 0.1683 | 0.3386 | 0.0001 | 0.945 |
| 12 | 1.47 | 0.0213 | 0.0666 | 0.1347 | 0.0000 | 2.39 |
| 13 | 1.53 | 0.0300 | 0.0933 | 0.1886 | 0.0001 | 1.70 |
| 14 | 1.64 | 0.0198 | 0.0626 | 0.1269 | 0.0000 | 2.54 |
| 15 | 1.65 | 0.0308 | 0.0955 | 0.1928 | 0.0001 | 1.66 |
| 16 | 1.77 | 0.0351 | 0.1103 | 0.2258 | 0.0003 | 1.44 |
| 17 | 1.79 | 0.0300 | 0.1008 | 0.2074 | 0.0002 | 1.58 |
| 18 | 1.90 | 0.0341 | 0.1053 | 0.2123 | 0.0002 | 1.51 |
| 19 | 1.95 | 0.0459 | 0.1411 | 0.2842 | 0.0002 | 1.13 |
| 20 | 2.07 | 0.0339 | 0.1078 | 0.2192 | 0.0017 | 1.45 |
| 21 | 2.21 | 0.0482 | 0.1471 | 0.2966 | 0.0014 | 1.07 |
| 22 | 2.30 | 0.0276 | 0.0882 | 0.1807 | 0.0015 | 1.77 |
| 23 | 2.56 | 0.0361 | 0.1138 | 0.2311 | 0.0009 | 1.39 |
| 24 | 2.62 | 0.0407 | 0.1257 | 0.2558 | 0.0012 | 1.25 |
| 25 | 2.69 | 0.0332 | 0.1078 | 0.2222 | 0.0007 | 1.47 |
| 26 | 2.85 | 0.0331 | 0.1025 | 0.2101 | 0.0011 | 1.54 |
| 27 | 2.95 | 0.0365 | 0.1140 | 0.2313 | 0.0015 | 1.38 |
| 28 | 3.45 | 0.0533 | 0.1688 | 0.3505 | 0.0139 | 0.871 |
| 29 | 3.78 | 0.0545 | 0.1738 | 0.3576 | 0.0005 | 0.913 |
| 30 | 4.09 | 0.0202 | 0.0774 | 0.1760 | 0.0050 | 1.93 |
| 31 | 4.18 | 0.0353 | 0.1182 | 0.2553 | 0.0061 | 1.28 |
| 32 | 4.24 | 0.0365 | 0.1256 | 0.2697 | 0.0191 | 1.10 |
| 33 | 4.50 | 0.0329 | 0.1288 | 0.2972 | 0.0030 | 1.21 |
| 34 | 4.86 | 0.0433 | 0.1553 | 0.3400 | 0.0086 | 0.971 |
| 35 | 4.88 | 0.0456 | 0.1700 | 0.3826 | 0.0058 | 0.905 |
| 36 | 4.94 | 0.0351 | 0.1243 | 0.2832 | 0.0226 | 1.08 |
| 37 | 5.06 | 0.0203 | 0.0924 | 0.2234 | 0.0059 | 1.62 |
| 38 | 5.12 | 0.0479 | 0.1650 | 0.3574 | 0.0226 | 0.848 |
| 39 | 5.20 | 0.0755 | 0.3113 | 0.6949 | 0.0184 | 0.483 |
| 40 | 5.48 | 0.0475 | 0.1554 | 0.3340 | 0.0068 | 0.982 |
| 41 | 5.65 | 0.0296 | 0.1020 | 0.2330 | 0.0168 | 1.34 |
| 42 | 5.66 | 0.0312 | 0.1081 | 0.2433 | 0.0238 | 1.21 |
| 43 | 5.92 | 0.0243 | 0.0886 | 0.2157 | 0.0048 | 1.70 |
| 44 | 6.10 | 0.0652 | 0.2256 | 0.5327 | 0.0063 | 0.686 |
| 45 | 7.11 | 0.4385 | 1.4573 | 3.0730 | 0.0066 | 0.109 |
| 46 | 7.22 | 0.0663 | 0.2351 | 0.5340 | 0.0116 | 0.645 |
| 47 | 7.59 | 0.0285 | 0.1011 | 0.2538 | 0.0198 | 1.32 |
| 48 | 7.75 | 0.0627 | 0.2185 | 0.5220 | 0.0093 | 0.698 |
| 49 | 8.61 | 0.0474 | 0.1594 | 0.3761 | 0.0485 | 0.766 |
| 50 | 8.98 | 0.3130 | 0.8716 | 1.7762 | 0.0056 | 0.181 |
| 51 | 9.57 | 0.1768 | 0.5142 | 1.0819 | 0.0058 | 0.306 |
| 52 | 10.00 | 0.1442 | 0.4136 | 0.8600 | 0.0006 | 0.384 |
| 53 | 10.25 | 0.0580 | 0.1626 | 0.3617 | 0.0112 | 0.916 |
| 54 | 10.27 | 0.0571 | 0.1531 | 0.3449 | 0.0033 | 1.02 |
| 55 | 10.61 | 0.0809 | 0.2685 | 0.5763 | 0.0016 | 0.589 |
| 56 | 10.63 | 0.0366 | 0.1026 | 0.2316 | 0.0124 | 1.38 |
| 57 | 10.80 | 0.1389 | 0.4622 | 0.9610 | 0.0232 | 0.328 |
| 58 | 11.43 | 0.6247 | 1.9635 | 4.0364 | 0.0051 | 0.0808 |
| 59 | 12.32 | 0.2664 | 1.7675 | 4.7716 | 0.1368 | 0.0836 |
| 60 | 14.74 | 0.1382 | 0.5589 | 1.3125 | 0.0568 | 0.258 |
| 61 | 14.97 | 0.0860 | 0.3272 | 0.7854 | 0.0616 | 0.409 |
| 62 | 15.19 | 0.1530 | 0.6394 | 1.4776 | 0.0383 | 0.235 |
| 63 | 15.51 | 0.1383 | 0.5661 | 1.3161 | 0.0000 | 0.281 |
| 64 | 15.78 | 0.5009 | 1.7821 | 3.8469 | 0.0153 | 0.0885 |
| 65 | 16.72 | 0.4094 | 0.8707 | 1.7224 | 0.2131 | 0.147 |
| 66 | 16.85 | 0.4262 | 0.9264 | 1.8564 | 0.1825 | 0.144 |
| 67 | 17.17 | 0.1507 | 0.5551 | 1.2854 | 0.0000 | 0.287 |
| 68 | 17.49 | 0.1592 | 0.6672 | 1.5737 | 0.0000 | 0.239 |
| 69 | 18.05 | 0.1507 | 0.4786 | 1.0567 | 0.0243 | 0.316 |
| 70 | 18.26 | 0.3082 | 1.1404 | 2.6745 | 0.0642 | 0.132 |
| 71 | 18.76 | 0.3210 | 0.9508 | 1.9643 | 0.0000 | 0.167 |
| 72 | 19.31 | 0.2947 | 0.8782 | 1.8422 | 0.0793 | 0.166 |
| 73 | 20.17 | 0.3782 | 0.9514 | 1.9151 | 0.0425 | 0.160 |
| 74 | 20.46 | 0.4777 | 1.2879 | 2.5893 | 0.0100 | 0.123 |
| 75 | 20.90 | 0.2533 | 0.6963 | 1.4560 | 0.0204 | 0.222 |
| 76 | 21.63 | 0.9301 | 2.5664 | 5.1556 | 0.0149 | 0.0617 |
| 77 | 22.39 | 2.5412 | 4.6577 | 8.5618 | 0.0000 | 0.0342 |
| 78 | 23.25 | 0.2583 | 1.4201 | 3.4684 | 0.0048 | 0.112 |
| 79 | 23.78 | 0.2945 | 0.9928 | 2.1732 | 0.0228 | 0.157 |
| 80 | 24.69 | 4.7748 | 7.6645 | 13.6825 | 0.1506 | 0.0204 |
| 81 | 24.75 | 0.2086 | 0.6741 | 1.4446 | 0.0663 | 0.215 |
| 82 | 24.97 | 0.2708 | 0.9876 | 2.1744 | 0.0229 | 0.157 |
| 83 | 25.22 | 0.0609 | 0.2072 | 0.4434 | 0.2861 | 0.323 |
| 84 | 26.07 | 0.4526 | 1.4968 | 3.2351 | 0.0199 | 0.105 |
| 85 | 26.39 | 0.4697 | 1.3299 | 2.7783 | 0.0133 | 0.118 |
| 86 | 26.80 | 0.3252 | 1.1319 | 2.5168 | 0.0537 | 0.134 |
| 87 | 27.21 | 0.4819 | 1.4732 | 3.2406 | 0.0207 | 0.107 |
| 88 | 27.32 | 0.4031 | 1.3720 | 3.0007 | 0.0059 | 0.116 |
| 89 | 27.75 | 0.5020 | 1.5839 | 3.3537 | 0.0176 | 0.0994 |
| 90 | 27.78 | 0.4292 | 1.3225 | 2.8023 | 0.0215 | 0.118 |
| 91 | 28.12 | 0.5276 | 1.6442 | 3.5224 | 0.0140 | 0.0960 |
| 92 | 28.15 | 1.2848 | 2.5366 | 4.7391 | 0.2864 | 0.0564 |
| 93 | 28.76 | 0.8860 | 1.9976 | 3.8706 | 0.0807 | 0.0766 |
| 94 | 29.11 | 0.8318 | 1.7139 | 3.3130 | 0.0655 | 0.0894 |
| 95 | 29.24 | 0.5634 | 1.3502 | 2.6482 | 0.0238 | 0.116 |
| 96 | 29.45 | 0.3042 | 0.8573 | 1.7856 | 0.1464 | 0.159 |
| 97 | 29.68 | 0.5767 | 1.2404 | 2.3716 | 0.0722 | 0.121 |
| 98 | 29.77 | 0.4935 | 1.4836 | 3.1699 | 0.0149 | 0.106 |
| 99 | 30.36 | 1.2697 | 2.3205 | 4.2766 | 0.0023 | 0.0685 |
| 100 | 31.55 | 0.5388 | 1.1270 | 2.1711 | 0.0157 | 0.139 |
| 101 | 31.77 | 0.8576 | 1.8360 | 3.5388 | 0.0189 | 0.0858 |
| 102 | 31.91 | 0.7255 | 1.4991 | 2.8564 | 0.0286 | 0.104 |
| 103 | 32.94 | 1.1328 | 2.0269 | 3.6318 | 0.0234 | 0.0776 |
| 104 | 33.15 | 0.8417 | 1.7543 | 3.3163 | 0.0149 | 0.0900 |
| 105 | 33.27 | 1.1999 | 2.2132 | 4.0507 | 0.0441 | 0.0705 |
| 106 | 33.36 | 0.9713 | 1.8163 | 3.3299 | 0.0185 | 0.0867 |
| 107 | 33.56 | 1.0687 | 1.9575 | 3.5688 | 0.0273 | 0.0802 |
| 108 | 33.63 | 1.2322 | 2.2298 | 4.0416 | 0.0309 | 0.0704 |
| 109 | 33.73 | 1.1346 | 2.1792 | 4.0634 | 0.0250 | 0.0722 |
| 110 | 33.91 | 1.1666 | 2.1040 | 3.8357 | 0.0248 | 0.0748 |
| 111 | 34.15 | 1.0074 | 2.3046 | 4.5039 | 0.0179 | 0.0685 |
| 112 | 34.54 | 1.1528 | 2.4930 | 4.7391 | 0.0179 | 0.0634 |
| 113 | 34.95 | 0.9239 | 2.0304 | 3.9660 | 0.0431 | 0.0768 |
| 114 | 35.38 | 1.0154 | 2.0398 | 3.7705 | 0.0718 | 0.0754 |
| 115 | 35.88 | 0.9926 | 1.6798 | 2.9392 | 0.1307 | 0.0879 |
| 116 | 36.03 | 0.7432 | 1.3376 | 2.3994 | 0.0964 | 0.111 |
| 117 | 36.52 | 0.7624 | 1.5163 | 2.8123 | 0.0213 | 0.104 |
| 118 | 36.64 | 1.6652 | 2.6226 | 4.4974 | 0.1247 | 0.0579 |
| 119 | 36.82 | 1.2274 | 2.0139 | 3.4771 | 0.0510 | 0.0771 |
| 120 | 37.99 | 0.6981 | 1.2429 | 2.2102 | 0.0554 | 0.123 |
| 121 | 38.37 | 0.8480 | 1.5114 | 2.6827 | 0.0049 | 0.105 |
| 122 | 38.99 | 1.6424 | 2.5110 | 4.1811 | 0.0082 | 0.0632 |
| 123 | 39.48 | 0.7824 | 1.3059 | 2.2438 | 0.0188 | 0.120 |
| 124 | 40.23 | 0.8239 | 1.3682 | 2.3446 | 0.4467 | 0.0877 |
| 125 | 41.49 | 2.5148 | 3.6507 | 5.9093 | 0.0000 | 0.0436 |
| 126 | 42.46 | 1.5149 | 2.1589 | 3.4680 | 0.1505 | 0.0689 |
| 127 | 43.18 | 1.3400 | 1.8618 | 2.9481 | 0.5612 | 0.0657 |
| 128 | 53.87 | 0.5290 | 0.6762 | 1.0379 | 0.0000 | 0.235 |
| 129 | 55.19 | 0.1166 | 0.1576 | 0.2488 | the rule fails | none |
| 130 | 55.24 | 0.1612 | 0.1906 | 0.2708 | 0.1433 | 0.477 |
| 131 | 55.62 | 0.3878 | 0.4147 | 0.5287 | 0.6574 | 0.148 |
| 132 | 60.44 | 0.3500 | 0.4565 | 0.6749 | the rule fails | none |
| 133 | 63.37 | 0.1510 | 0.1803 | 0.2506 | the rule fails | none |
| 134 | 63.75 | 0.1535 | 0.1601 | 0.1923 | the rule fails | none |
| 135 | 63.88 | 0.1595 | 0.1681 | 0.2045 | the rule fails | none |

Over the whole mesh at 300 K, with the branches numbered by frequency and the means weighted by heat capacity:

| Branch | Mean THz | Heat capacity (kJ/(m³ K)) | Mean speed (km/s) | Mean width (THz) | Particle conductivity (mW/(m K)) |
| --- | --- | --- | --- | --- | --- |
| 1 | 0.55 | 20.5 | 0.456 | 0.0847 | 16.6 |
| 2 | 0.67 | 20.5 | 0.578 | 0.0423 | 21.3 |
| 3 | 0.78 | 20.5 | 0.460 | 0.0597 | 6.0 |
| 4 | 0.88 | 20.7 | 0.381 | 0.0571 | 7.0 |
| 5 | 0.98 | 20.7 | 0.251 | 0.0492 | 2.4 |
| 6 | 1.05 | 20.6 | 0.233 | 0.0574 | 1.6 |
| 7 | 1.11 | 20.6 | 0.291 | 0.0641 | 2.1 |
| 8 | 1.19 | 20.6 | 0.268 | 0.0652 | 1.9 |
| 9 | 1.27 | 20.6 | 0.195 | 0.0526 | 1.0 |
| 10 | 1.35 | 20.6 | 0.280 | 0.0768 | 1.6 |
| 11 | 1.41 | 20.6 | 0.234 | 0.1036 | 0.8 |
| 12 | 1.51 | 20.6 | 0.266 | 0.1132 | 0.9 |
| 13 | 1.60 | 20.6 | 0.248 | 0.1250 | 0.7 |
| 14 | 1.69 | 20.6 | 0.315 | 0.1264 | 1.1 |
| 15 | 1.80 | 20.6 | 0.390 | 0.1096 | 1.9 |
| 16 | 1.91 | 20.5 | 0.423 | 0.1073 | 2.4 |
| 17 | 2.02 | 20.5 | 0.270 | 0.1021 | 1.1 |
| 18 | 2.09 | 20.5 | 0.263 | 0.1053 | 1.0 |
| 19 | 2.19 | 20.5 | 0.316 | 0.1267 | 1.4 |
| 20 | 2.28 | 20.5 | 0.342 | 0.1306 | 1.7 |
| 21 | 2.37 | 20.5 | 0.405 | 0.1137 | 2.6 |
| 22 | 2.48 | 20.4 | 0.286 | 0.1141 | 1.4 |
| 23 | 2.58 | 20.4 | 0.382 | 0.1044 | 3.4 |
| 24 | 2.69 | 20.4 | 0.491 | 0.1095 | 4.4 |
| 25 | 2.82 | 20.3 | 1.104 | 0.1014 | 51.0 |
| 26 | 3.00 | 20.3 | 1.052 | 0.1114 | 26.4 |
| 27 | 3.23 | 20.2 | 1.135 | 0.1345 | 31.7 |
| 28 | 3.50 | 20.2 | 0.809 | 0.1462 | 14.0 |
| 29 | 3.84 | 20.1 | 0.467 | 0.1714 | 3.2 |
| 30 | 4.01 | 20.0 | 0.650 | 0.1452 | 4.5 |
| 31 | 4.16 | 19.9 | 0.514 | 0.1415 | 2.4 |
| 32 | 4.33 | 19.9 | 0.808 | 0.1397 | 8.2 |
| 33 | 4.58 | 19.8 | 0.362 | 0.1377 | 1.4 |
| 34 | 4.74 | 19.7 | 0.445 | 0.1477 | 1.8 |
| 35 | 4.89 | 19.7 | 0.314 | 0.1829 | 0.8 |
| 36 | 5.02 | 19.6 | 0.659 | 0.1769 | 6.9 |
| 37 | 5.17 | 19.6 | 0.990 | 0.1886 | 12.6 |
| 38 | 5.30 | 19.5 | 0.978 | 0.2202 | 7.1 |
| 39 | 5.48 | 19.4 | 0.798 | 0.1772 | 5.6 |
| 40 | 5.65 | 19.3 | 0.949 | 0.1446 | 9.7 |
| 41 | 5.82 | 19.3 | 1.239 | 0.1700 | 11.2 |
| 42 | 5.97 | 19.2 | 1.097 | 0.1546 | 12.7 |
| 43 | 6.16 | 19.1 | 0.828 | 0.1591 | 6.1 |
| 44 | 6.38 | 19.0 | 1.039 | 0.1958 | 10.3 |
| 45 | 6.88 | 18.7 | 0.807 | 0.2978 | 3.9 |
| 46 | 7.04 | 18.6 | 1.365 | 0.3437 | 20.8 |
| 47 | 7.35 | 18.5 | 1.098 | 0.4489 | 5.6 |
| 48 | 7.59 | 18.3 | 1.564 | 0.2872 | 14.9 |
| 49 | 8.25 | 17.9 | 1.953 | 0.7090 | 20.0 |
| 50 | 8.60 | 17.7 | 2.599 | 0.2883 | 116.6 |
| 51 | 8.98 | 17.5 | 1.422 | 0.3733 | 14.8 |
| 52 | 9.16 | 17.3 | 1.343 | 0.3871 | 8.0 |
| 53 | 9.54 | 17.1 | 2.250 | 0.3591 | 104.3 |
| 54 | 10.50 | 16.4 | 1.154 | 0.4668 | 3.3 |
| 55 | 10.79 | 16.2 | 0.401 | 0.7707 | 1.6 |
| 56 | 11.20 | 15.9 | 1.402 | 0.5971 | 12.8 |
| 57 | 11.39 | 15.8 | 1.226 | 0.4408 | 4.9 |
| 58 | 11.64 | 15.6 | 0.657 | 1.0529 | 0.9 |
| 59 | 12.29 | 15.1 | 0.246 | 1.2744 | 0.1 |
| 60 | 14.68 | 13.3 | 0.322 | 0.4721 | 0.2 |
| 61 | 15.02 | 13.1 | 0.496 | 0.5428 | 0.4 |
| 62 | 15.27 | 12.9 | 0.480 | 0.5564 | 0.4 |
| 63 | 15.76 | 12.5 | 0.485 | 0.6714 | 0.4 |
| 64 | 16.24 | 12.1 | 1.183 | 1.3060 | 1.0 |
| 65 | 16.71 | 11.8 | 0.103 | 1.0911 | 0.0 |
| 66 | 16.82 | 11.7 | 0.127 | 1.1561 | 0.0 |
| 67 | 17.27 | 11.4 | 0.264 | 0.7252 | 0.1 |
| 68 | 17.53 | 11.2 | 0.153 | 0.8170 | 0.0 |
| 69 | 17.99 | 10.8 | 0.278 | 0.6145 | 0.1 |
| 70 | 18.30 | 10.6 | 0.259 | 1.2455 | 0.0 |
| 71 | 18.84 | 10.2 | 0.192 | 1.4617 | 0.0 |
| 72 | 19.28 | 9.9 | 0.187 | 0.7750 | 0.0 |
| 73 | 20.21 | 9.2 | 0.553 | 0.9877 | 0.2 |
| 74 | 20.56 | 9.0 | 0.506 | 1.0978 | 0.2 |
| 75 | 21.01 | 8.7 | 0.753 | 1.3105 | 0.3 |
| 76 | 21.94 | 8.1 | 1.771 | 2.9065 | 0.8 |
| 77 | 22.74 | 7.6 | 0.940 | 3.2593 | 0.7 |
| 78 | 23.75 | 7.0 | 1.030 | 1.3334 | 0.4 |
| 79 | 24.31 | 6.7 | 1.745 | 1.6069 | 2.4 |
| 80 | 24.74 | 6.4 | 0.439 | 4.4886 | 0.1 |
| 81 | 24.95 | 6.3 | 0.722 | 0.6106 | 0.5 |
| 82 | 25.16 | 6.2 | 0.865 | 0.7033 | 0.7 |
| 83 | 25.44 | 6.1 | 1.646 | 1.5296 | 1.0 |
| 84 | 26.17 | 5.7 | 1.651 | 1.2766 | 0.9 |
| 85 | 26.54 | 5.5 | 1.138 | 1.2414 | 0.4 |
| 86 | 26.86 | 5.3 | 0.728 | 1.4038 | 0.2 |
| 87 | 27.16 | 5.2 | 1.091 | 1.4148 | 0.3 |
| 88 | 27.55 | 5.0 | 1.245 | 1.5305 | 0.4 |
| 89 | 27.89 | 4.9 | 0.692 | 1.6296 | 0.1 |
| 90 | 28.10 | 4.8 | 0.604 | 2.1464 | 0.1 |
| 91 | 28.33 | 4.7 | 0.929 | 1.6892 | 0.2 |
| 92 | 28.55 | 4.6 | 0.952 | 1.5882 | 0.3 |
| 93 | 28.84 | 4.5 | 0.560 | 1.5608 | 0.1 |
| 94 | 29.15 | 4.3 | 0.564 | 1.5068 | 0.1 |
| 95 | 29.33 | 4.3 | 0.423 | 1.3558 | 0.1 |
| 96 | 29.47 | 4.2 | 0.405 | 1.2901 | 0.0 |
| 97 | 29.69 | 4.1 | 0.426 | 1.4269 | 0.0 |
| 98 | 30.20 | 3.9 | 2.870 | 1.7166 | 1.2 |
| 99 | 31.09 | 3.6 | 2.246 | 1.9100 | 0.6 |
| 100 | 31.44 | 3.5 | 1.056 | 1.7910 | 0.2 |
| 101 | 31.78 | 3.4 | 0.916 | 1.8656 | 0.1 |
| 102 | 32.10 | 3.2 | 1.404 | 1.8029 | 0.3 |
| 103 | 32.57 | 3.1 | 1.290 | 2.0935 | 0.2 |
| 104 | 32.79 | 3.0 | 0.911 | 2.0340 | 0.1 |
| 105 | 33.03 | 3.0 | 0.665 | 1.6720 | 0.1 |
| 106 | 33.30 | 2.9 | 1.033 | 2.1213 | 0.1 |
| 107 | 33.67 | 2.8 | 0.825 | 2.2007 | 0.1 |
| 108 | 33.84 | 2.7 | 0.768 | 2.1606 | 0.1 |
| 109 | 34.14 | 2.6 | 1.088 | 2.2582 | 0.1 |
| 110 | 34.33 | 2.6 | 0.944 | 1.9715 | 0.1 |
| 111 | 34.60 | 2.5 | 1.113 | 2.0588 | 0.1 |
| 112 | 34.88 | 2.4 | 0.927 | 2.0947 | 0.1 |
| 113 | 35.26 | 2.4 | 0.927 | 2.2567 | 0.1 |
| 114 | 35.48 | 2.3 | 0.728 | 2.4694 | 0.1 |
| 115 | 35.83 | 2.2 | 0.416 | 2.0546 | 0.0 |
| 116 | 36.01 | 2.2 | 0.553 | 1.7691 | 0.0 |
| 117 | 36.40 | 2.1 | 0.427 | 1.6960 | 0.0 |
| 118 | 36.58 | 2.0 | 0.446 | 2.0552 | 0.0 |
| 119 | 36.90 | 2.0 | 1.155 | 1.9783 | 0.1 |
| 120 | 37.72 | 1.8 | 1.015 | 1.7582 | 0.1 |
| 121 | 38.49 | 1.7 | 0.764 | 1.8510 | 0.0 |
| 122 | 38.82 | 1.6 | 0.699 | 2.1332 | 0.0 |
| 123 | 39.42 | 1.5 | 0.250 | 2.0865 | 0.0 |
| 124 | 40.27 | 1.4 | 0.276 | 1.9851 | 0.0 |
| 125 | 41.53 | 1.2 | 0.111 | 5.4667 | 0.0 |
| 126 | 42.53 | 1.1 | 0.186 | 2.9436 | 0.0 |
| 127 | 43.14 | 1.0 | 0.270 | 2.4733 | 0.0 |
| 128 | 53.94 | 0.3 | 0.230 | 2.9150 | 0.0 |
| 129 | 55.20 | 0.2 | 0.158 | the rule fails | 0.0 |
| 130 | 55.32 | 0.2 | 0.300 | 1.0447 | 0.0 |
| 131 | 55.70 | 0.2 | 0.542 | 0.8909 | 0.0 |
| 132 | 60.42 | 0.1 | 0.076 | the rule fails | 0.0 |
| 133 | 63.36 | 0.1 | 0.046 | the rule fails | 0.0 |
| 134 | 63.75 | 0.1 | 0.031 | the rule fails | 0.0 |
| 135 | 63.88 | 0.1 | 0.045 | the rule fails | 0.0 |

The heat capacity comes to 1.52 MJ/(m³ K), and the last column to 0.663 W/(m K). The mean mode moves at 0.72 km/s and has a width of 0.51 THz, against a mean spacing between branches of 63.89/135 = 0.47 THz. Weighted by the particle conductivity, the median speed is 3.64 km/s, the median lifetime 1.6 ps and the median mean free path 5.6 nm.

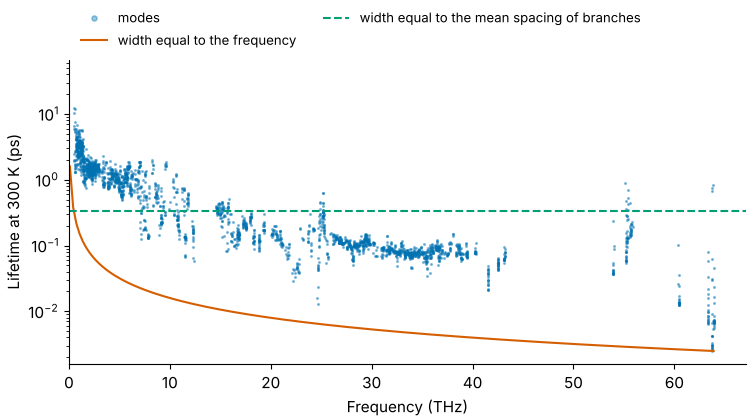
The lifetimes at 300 K of 2,500 modes of S5, picked at random from the mesh's distinct wave vectors. Modes below the dashed line overlap their neighbours, as do some above it where branches crowd. Below the solid line a mode would hardly oscillate, and 1 of those drawn lies there. The short lifetimes in flat branches from 55.2 THz up are probably artefacts of the rule for isotopes, which fails there.

#### The conductivity

Conductivities are in W/(m K). x, y and z are the Cartesian axes in which the conventional cell's unit vectors are a = (1.000, −0.001, 0.000), b = (−0.019, 1.000, 0.000), c = (−0.454, −0.294, 0.841).

| T (K) | xx | yy | zz | yz | xz | xy | Mean as particles | Mean between branches | Mean in total | Width ÷ frequency, capped at 100%, mean by heat capacity |
| --- | --- | --- | --- | --- | --- | --- | --- | --- | --- | --- |
| 50 | 2.077 | 0.668 | 0.931 | 0.121 | 0.060 | −0.022 | 1.101 | 0.124 | 1.225 | 0.8% |
| 100 | 2.775 | 0.476 | 0.766 | 0.106 | 0.040 | −0.017 | 1.084 | 0.255 | 1.339 | 1.6% |
| 150 | 2.984 | 0.425 | 0.696 | 0.121 | 0.028 | −0.014 | 1.008 | 0.361 | 1.368 | 2.4% |
| 200 | 2.885 | 0.416 | 0.674 | 0.137 | 0.021 | −0.012 | 0.885 | 0.440 | 1.325 | 3.2% |
| 300 | 2.538 | 0.448 | 0.703 | 0.163 | 0.013 | −0.009 | 0.663 | 0.567 | 1.230 | 5.1% |
| 400 | 2.267 | 0.499 | 0.767 | 0.185 | 0.009 | −0.007 | 0.513 | 0.665 | 1.178 | 6.9% |
| 500 | 2.072 | 0.551 | 0.830 | 0.205 | 0.007 | −0.006 | 0.414 | 0.737 | 1.151 | 8.8% |
| 600 | 1.922 | 0.597 | 0.882 | 0.224 | 0.005 | −0.005 | 0.346 | 0.787 | 1.134 | 10.5% |
| 750 | 1.748 | 0.655 | 0.941 | 0.251 | 0.004 | −0.005 | 0.278 | 0.837 | 1.115 | 13.1% |
| 900 | 1.614 | 0.700 | 0.982 | 0.274 | 0.002 | −0.005 | 0.232 | 0.867 | 1.099 | 15.7% |

At 300 K the principal values are 0.368, 0.783 and 2.54, and the terms between branches give 46% of the mean. From 300 to 600 K the mean goes as T to the power −0.12, where particles with a classical heat capacity would give −1. The value at 50 K hangs on few modes, and is the least sure.

With the heat capacity C, the mean conductivity gives the diffusivity κ/C, which sets how fast a change of temperature spreads, and the effusivity √(κC), which sets how much heat a surface takes up.

| T (K) | κ (W/(m K)) | C (MJ/(m³ K)) | Diffusivity (mm²/s) | Effusivity (W √s/(m² K)) |
| --- | --- | --- | --- | --- |
| 100 | 1.34 | 0.828 | 1.62 | 1050 |
| 300 | 1.23 | 1.52 | 0.811 | 1370 |
| 600 | 1.13 | 2.16 | 0.525 | 1570 |

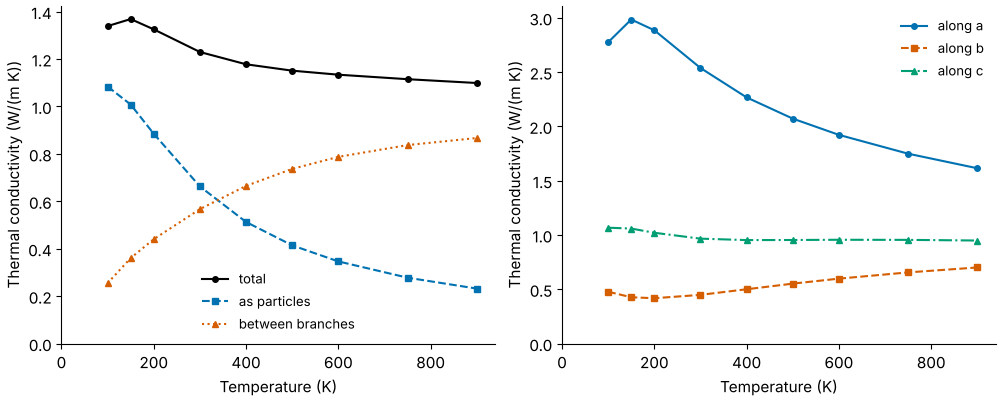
The lattice's thermal conductivity of S5, from the first run (on a mesh, with Lorentzian lines), as the mean over directions with its two parts (left), and in total along the conventional cell's axes (right).

#### Which phonons carry it

| Frequency (THz) | Particle conductivity at 300 K (mW/(m K)) |
| --- | --- |
| 0.00 to 3.19 | 169.2 |
| 3.19 to 6.39 | 135.1 |
| 6.39 to 9.58 | 290.4 |
| 9.58 to 12.78 | 51.4 |
| 12.78 to 15.97 | 1.4 |
| 15.97 to 19.17 | 1.2 |
| 19.17 to 22.36 | 1.4 |
| 22.36 to 25.56 | 5.5 |
| 25.56 to 28.75 | 3.1 |
| 28.75 to 31.95 | 2.4 |
| 31.95 to 35.14 | 1.2 |
| 35.14 to 38.34 | 0.4 |
| 38.34 to 41.53 | 0.1 |
| 41.53 to 44.73 | 0.0 |
| 44.73 to 47.92 | 0.0 |
| 47.92 to 51.12 | 0.0 |
| 51.12 to 54.31 | 0.0 |
| 54.31 to 57.51 | 0.0 |
| 57.51 to 60.70 | 0.0 |
| 60.70 to 63.90 | 0.0 |

| Mean free path up to (nm) | Share of the particle conductivity |
| --- | --- |
| 0.12 | 0.5% |
| 0.24 | 1.5% |
| 0.48 | 4.2% |
| 0.96 | 10.8% |
| 1.9 | 25.8% |
| 3.9 | 43.6% |
| 7.7 | 58.3% |
| 15 | 98.3% |

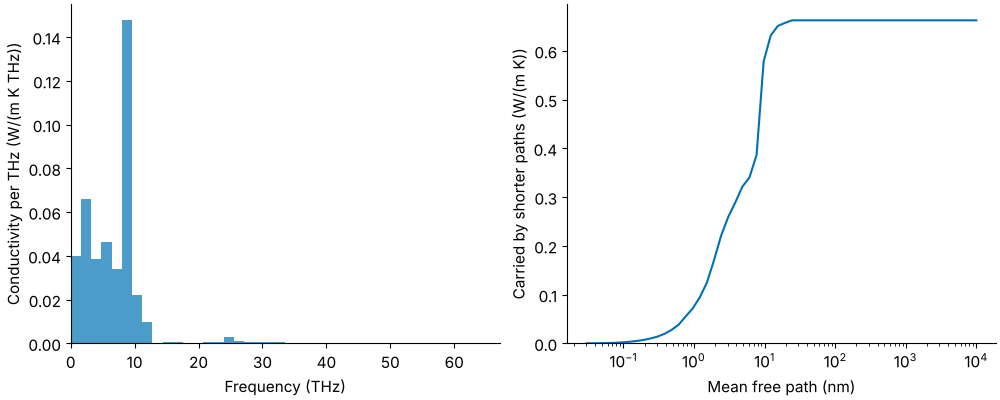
Which phonons of S5 carry the particle part of the conductivity at 300 K, by frequency (left) and accumulated over mean free path (right). Half of it comes from under 7.0 THz, and half from paths shorter than 5.6 nm.

Walls a distance L apart add a rate of about v/L to each mode. This is the mean conductivity with them, taking the terms between branches as unchanged, beside that of an isotopically pure crystal.

| T (K) | Large crystal | L = 10 nm | L = 30 nm | L = 100 nm | L = 1,000 nm | No isotopes |
| --- | --- | --- | --- | --- | --- | --- |
| 100 | 1.34 | 0.753 | 0.991 | 1.19 | 1.32 | 1.55 |
| 300 | 1.23 | 1.02 | 1.13 | 1.19 | 1.23 | 1.29 |
| 600 | 1.13 | 1.07 | 1.11 | 1.13 | 1.13 | 1.15 |

#### Convergence

At 300 K, as means over directions in W/(m K):

| Run | Wave vectors | Range of the constants (Å) | As particles | Between branches | Total |
| --- | --- | --- | --- | --- | --- |
| Main | 100 | 5.10 | 0.663 | 0.567 | 1.230 |
| Coarser mesh | 36 | 5.10 | 0.576 | 0.589 | 1.165 |
| Coarser mesh and shorter range | 36 | 4.19 | 0.548 | 0.592 | 1.140 |

The runs' differences give an error bar on the mean at 300 K. Where the finer mesh gives more, what a mesh misses is taken to go as its spacing.

| Source | Arithmetic | Change (W/(m K)) |
| --- | --- | --- |
| Mesh, carried on to an endless one | (1.230 − 1.165)/(∛(100/36) − 1) | 0.160 |
| Range of the constants | 1.140 − 1.165 | −0.025 |

The root of the sum of their squares is 0.162 W/(m K).

A finite mesh misses the longest sound waves, and relaxation times treat collisions that keep the crystal momentum as if they resisted the flow. Both tend to make the value too low, and leaving out four-phonon scattering and defects makes it too high.

### The polymorph's values

At 300 K the mean is 1.23 ± 0.16 W/(m K). That bar is the mean's alone, and covers the mesh and the range of the third-order constants, but those constants weren't tested against DFT for S5. It doesn't cover the harmonic supercell's size, four-phonon scattering, the shift of frequencies with temperature or defects, which may matter more.

At 300 K S5 conducts 2.54, 0.449 and 0.966 W/(m K) along its conventional axes a, b and c. Half of its particle part comes from mean free paths under 5.6 nm, and grains of 30 nm would bring the mean down to 1.13 W/(m K).

In S5 45% of the rms force at 300 K isn't harmonic, so its values at that temperature and above are rough. For Au in S5 43% of the rms force isn't harmonic at 100 K, so that element's motion is rough from there. No separate long-range electric term is added to the phonons, so the splitting of longitudinal from transverse optical modes is missing at Γ and rough near it. The values are for a perfect crystal, and assume that the phase survives at each temperature.

Further known sources of error: the Lorentzian lines, which overstate the terms between branches.

## Inelastic neutron scattering of polymorph S5

The phonons here are calculated in the learned interatomic potential that was used for the structure search.

A neutron that creates a phonon loses that phonon's energy, so the scattering at each momentum transfer Q maps the spectrum. For one mode of angular frequency ω and eigenvector e, the strength is |Σ b·exp(−Q·U·Q/2)·(Q·e)/√m|²·(n + 1)·ħ/(2ω). Σ runs over the primitive cell's N atoms, b is the natural element's coherent scattering length in pymatgen's table, U the atom's mean square displacement, m its mass and n the mode's occupation. The dynamical matrix is taken at Q with the atoms' positions in its phases, so e already holds the phase factor through which the atoms interfere. S(Q, E) is the sum of the strengths in an energy bin, averaged over the directions of Q, and divided by N and by the bin's width. Modes under 0.1 THz are left out.

### Polymorph S5

The phonons are the learned potential's, from a supercell of 2970 atoms. In each of 40 shells of Q, 0.25 1/Å thick, 100 vectors were drawn at random. The table gives S(Q, E) in thousandths of fm² per meV and atom, averaged over ranges of Q in 1/Å. Empty rows are skipped. Below the optical modes the scattering comes from few of the vectors, and is the least sure. Warming fills the low modes, but its thermal factor also weakens every one-phonon line, so the warm spectrum can lie under the cold one at high energies.

| Energy (meV) | 20 K, Q 0 to 2 | 20 K, Q 2 to 4 | 20 K, Q 4 to 6 | 20 K, Q 6 to 8 | 20 K, Q 8 to 10 | 300 K, Q 2 to 10 |
| --- | --- | --- | --- | --- | --- | --- |
| 0.0 to 2.6 | 2.4 | 26.4 | 49.9 | 92.3 | 132.6 | 207.0 |
| 2.6 to 5.2 | 5.9 | 60.4 | 124.9 | 215.7 | 294.4 | 333.2 |
| 5.2 to 7.8 | 4.3 | 34.6 | 76.5 | 133.8 | 186.5 | 149.6 |
| 7.8 to 10.4 | 3.9 | 27.4 | 64.7 | 108.3 | 161.7 | 105.8 |
| 10.4 to 13.0 | 1.9 | 15.0 | 35.4 | 58.9 | 91.8 | 56.9 |
| 13.0 to 15.6 | 0.7 | 9.7 | 21.3 | 27.5 | 47.3 | 32.1 |
| 15.6 to 18.1 | 1.5 | 16.6 | 36.0 | 53.7 | 83.1 | 49.9 |
| 18.1 to 20.7 | 2.0 | 19.8 | 45.1 | 62.3 | 93.3 | 53.6 |
| 20.7 to 23.3 | 1.6 | 15.4 | 35.4 | 50.5 | 73.3 | 40.8 |
| 23.3 to 25.9 | 1.4 | 12.2 | 31.7 | 46.6 | 65.1 | 35.4 |
| 25.9 to 28.5 | 0.8 | 6.4 | 18.2 | 21.8 | 33.1 | 17.3 |
| 28.5 to 31.1 | 1.6 | 11.6 | 22.0 | 27.4 | 35.0 | 17.1 |
| 31.1 to 33.7 | 1.7 | 10.5 | 18.4 | 19.5 | 21.4 | 11.1 |
| 33.7 to 36.3 | 1.0 | 5.1 | 10.7 | 14.2 | 21.0 | 9.1 |
| 36.3 to 38.9 | 2.0 | 13.1 | 24.5 | 24.6 | 22.7 | 11.0 |
| 38.9 to 41.5 | 0.5 | 2.1 | 4.4 | 6.2 | 9.2 | 3.8 |
| 41.5 to 44.1 | 0.7 | 3.8 | 7.4 | 10.7 | 12.5 | 5.5 |
| 44.1 to 46.7 | 1.8 | 14.9 | 26.4 | 28.3 | 23.0 | 11.7 |
| 46.7 to 49.3 | 2.5 | 11.1 | 23.8 | 25.8 | 22.9 | 11.3 |
| 49.3 to 51.8 | 1.5 | 10.1 | 15.8 | 15.9 | 10.2 | 7.1 |
| 59.6 to 62.2 | 1.6 | 15.5 | 28.7 | 29.9 | 22.4 | 14.8 |
| 62.2 to 64.8 | 1.2 | 13.3 | 22.9 | 26.9 | 20.2 | 13.1 |
| 64.8 to 67.4 | 1.4 | 11.7 | 21.9 | 23.4 | 17.1 | 11.0 |
| 67.4 to 70.0 | 2.8 | 19.7 | 36.6 | 38.1 | 28.1 | 13.8 |
| 70.0 to 72.6 | 1.9 | 15.0 | 27.8 | 29.9 | 25.2 | 12.8 |
| 72.6 to 75.2 | 1.1 | 9.0 | 17.2 | 18.7 | 14.4 | 9.1 |
| 75.2 to 77.8 | 1.1 | 8.7 | 16.8 | 18.2 | 15.2 | 9.2 |
| 77.8 to 80.4 | 2.2 | 14.0 | 24.8 | 27.4 | 21.8 | 12.1 |
| 80.4 to 83.0 | 0.0 | 0.1 | 0.1 | 0.2 | 0.2 | 0.1 |
| 83.0 to 85.5 | 2.8 | 13.5 | 25.7 | 27.0 | 21.6 | 13.1 |
| 85.5 to 88.1 | 1.4 | 7.4 | 12.0 | 13.5 | 12.3 | 6.7 |
| 88.1 to 90.7 | 0.6 | 2.9 | 6.1 | 7.0 | 6.3 | 3.2 |
| 90.7 to 93.3 | 0.7 | 3.6 | 6.6 | 7.5 | 5.3 | 2.8 |
| 93.3 to 95.9 | 0.9 | 4.9 | 9.2 | 10.5 | 8.7 | 4.1 |
| 95.9 to 98.5 | 0.4 | 5.1 | 8.5 | 12.8 | 8.8 | 6.1 |
| 98.5 to 101.1 | 0.5 | 5.2 | 10.0 | 10.7 | 10.8 | 6.3 |
| 101.1 to 103.7 | 2.2 | 14.8 | 24.9 | 26.7 | 19.4 | 10.5 |
| 103.7 to 106.3 | 1.8 | 11.8 | 22.3 | 23.0 | 19.2 | 10.6 |
| 106.3 to 108.9 | 0.4 | 6.0 | 12.0 | 12.9 | 11.1 | 7.4 |
| 108.9 to 111.5 | 0.9 | 11.2 | 24.9 | 26.7 | 23.6 | 14.9 |
| 111.5 to 114.1 | 0.8 | 9.0 | 19.8 | 22.1 | 18.0 | 11.8 |
| 114.1 to 116.7 | 1.7 | 13.9 | 25.0 | 30.0 | 26.5 | 14.6 |
| 116.7 to 119.3 | 1.5 | 12.4 | 22.5 | 28.1 | 21.8 | 13.1 |
| 119.3 to 121.8 | 2.1 | 15.5 | 30.1 | 32.9 | 29.4 | 14.5 |
| 121.8 to 124.4 | 1.2 | 9.8 | 18.5 | 23.2 | 19.5 | 10.5 |
| 124.4 to 127.0 | 0.4 | 3.3 | 6.2 | 7.1 | 5.9 | 3.8 |
| 127.0 to 129.6 | 0.7 | 5.6 | 9.9 | 12.3 | 11.3 | 6.6 |
| 129.6 to 132.2 | 0.8 | 10.5 | 19.3 | 24.8 | 22.0 | 13.2 |
| 132.2 to 134.8 | 0.9 | 7.0 | 13.7 | 17.2 | 16.0 | 9.3 |
| 134.8 to 137.4 | 2.0 | 10.6 | 23.3 | 30.1 | 26.8 | 15.7 |
| 137.4 to 140.0 | 1.9 | 10.2 | 19.4 | 26.0 | 22.3 | 13.3 |
| 140.0 to 142.6 | 2.3 | 10.4 | 22.1 | 27.4 | 25.0 | 14.4 |
| 142.6 to 145.2 | 2.2 | 9.2 | 18.6 | 22.6 | 20.2 | 11.9 |
| 145.2 to 147.8 | 2.0 | 7.7 | 16.9 | 19.9 | 17.4 | 10.4 |
| 147.8 to 150.4 | 2.6 | 9.1 | 18.9 | 24.5 | 21.8 | 12.4 |
| 150.4 to 153.0 | 2.8 | 9.6 | 19.2 | 25.5 | 22.0 | 12.6 |
| 153.0 to 155.5 | 0.8 | 2.4 | 5.5 | 6.7 | 7.5 | 3.6 |
| 155.5 to 158.1 | 0.7 | 2.5 | 4.0 | 6.6 | 5.6 | 3.2 |
| 158.1 to 160.7 | 1.9 | 7.0 | 14.8 | 17.4 | 15.2 | 9.2 |
| 160.7 to 163.3 | 1.3 | 5.2 | 8.3 | 12.6 | 11.7 | 6.4 |
| 163.3 to 165.9 | 0.0 | 0.1 | 0.1 | 0.1 | 0.2 | 0.1 |
| 165.9 to 168.5 | 1.1 | 3.8 | 7.7 | 9.8 | 8.3 | 5.0 |
| 171.1 to 173.7 | 1.1 | 3.3 | 7.0 | 9.7 | 9.1 | 5.0 |
| 173.7 to 176.3 | 0.9 | 3.1 | 6.7 | 10.2 | 8.9 | 4.8 |
| 176.3 to 178.9 | 1.2 | 3.1 | 7.1 | 8.8 | 9.0 | 4.6 |
| 178.9 to 181.5 | 0.0 | 0.0 | 0.0 | 0.0 | 0.0 | 0.0 |
| 220.4 to 222.9 | 0.1 | 0.8 | 1.3 | 2.1 | 1.7 | 0.5 |
| 222.9 to 225.5 | 0.3 | 2.0 | 4.0 | 4.9 | 4.0 | 1.4 |
| 225.5 to 228.1 | 0.0 | 0.2 | 0.5 | 0.5 | 0.6 | 0.2 |
| 228.1 to 230.7 | 1.0 | 7.2 | 15.5 | 19.4 | 18.0 | 5.3 |
| 230.7 to 233.3 | 0.1 | 0.5 | 0.6 | 1.2 | 1.1 | 0.3 |
| 248.9 to 251.5 | 0.6 | 2.6 | 5.0 | 6.2 | 5.2 | 1.7 |
| 261.8 to 264.4 | 1.5 | 7.2 | 14.0 | 20.1 | 18.1 | 5.0 |

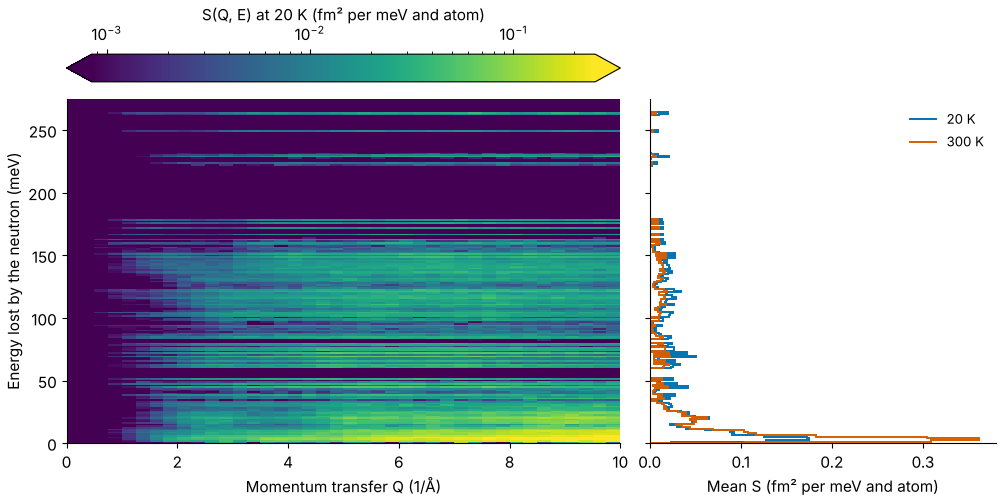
The coherent one-phonon scattering by a powder of S5 at 20 K (left, on a logarithmic scale), and its mean over Q from 2 to 10 1/Å at two temperatures (right). The speckle comes from sampling 100 vectors in each shell of Q.

These are the peaks of the mean spectrum at 20 K. A peak is a bin, 1.30 meV wide, that stands over three combined standard errors above the dip between it and any higher one. The search starts after the first bin that lies wholly above 0.1 THz, and at most the ten highest are listed.

| Energy (meV) | THz | S (fm² per meV and atom) | Standard error of S over ten batches of directions |
| --- | --- | --- | --- |
| 3.2 | 0.78 | 0.1748 | ±0.0028 |
| 20.1 | 4.86 | 0.0655 | ±0.0009 |
| 24.0 | 5.80 | 0.0432 | ±0.0010 |
| 44.7 | 10.81 | 0.0415 | ±0.0007 |
| 47.3 | 11.44 | 0.0305 | ±0.0006 |
| 62.9 | 15.20 | 0.0334 | ±0.0006 |
| 69.3 | 16.77 | 0.0509 | ±0.0010 |
| 71.9 | 17.39 | 0.0413 | ±0.0009 |
| 116.0 | 28.05 | 0.0290 | ±0.0004 |
| 121.2 | 29.30 | 0.0348 | ±0.0007 |

### Limits

As a test, six supercells were drawn from the harmonic phonons' own distribution of displacements, with zero-point motion. This is the rms force that the harmonic constants miss in them, as a share of the whole, at the first of 100, 300 and 600 K where it passes 40%. The test's supercell is smaller than the phonons', and has harmonic constants of its own. A large share need not shift an element's mean frequency much.

| T (K) | All atoms of S5 | H | Mg | K | Rb | Au |
| --- | --- | --- | --- | --- | --- | --- |
| 100 | 39% | 37% | 42% | 40% | 35% | 43% |
| 300 | 45% | 44% | 46% | 41% | 49% | 45% |

The bars cover the sampling alone. Incoherent scattering, absorption, scattering by several phonons and the modes' widths are left out, as is which Q and E an instrument can reach. In S5 45% of the rms force at 300 K isn't harmonic, so its values at that temperature and above are rough. For Au in S5 43% of the rms force isn't harmonic at 100 K, so that element's motion is rough from there. No separate long-range electric term is added to the phonons, so the splitting of longitudinal from transverse optical modes is missing at Γ and rough near it. Ordinary hydrogen scatters mostly incoherently, so a measured spectrum would follow its own motion instead.

## Powder patterns and thermal motion of polymorph S5

DFT here is VASP in r²SCAN+rVV10.

The phonons here are calculated in the learned interatomic potential that was used for the structure search.

A powder pattern is how a laboratory would recognise the phase. The lines' places follow from the cell by Bragg's law, λ = 2d sin θ, and their strengths from the structure factor F = Σ f·exp(−2π² g·U·g)·exp(2πi g·r), summed over the atoms. Here g is the reciprocal vector of length 1/d, r an atom's place, U its tensor of mean square displacements, and f its scattering strength. For X-rays f starts at the atomic number and falls with sin θ/λ, and for neutrons it's a fixed length, which doesn't grow with the atomic number. Both come from standard tables for neutral, natural atoms. The wavelength is set to λ = 1.5406 Å (copper Kα₁) throughout.

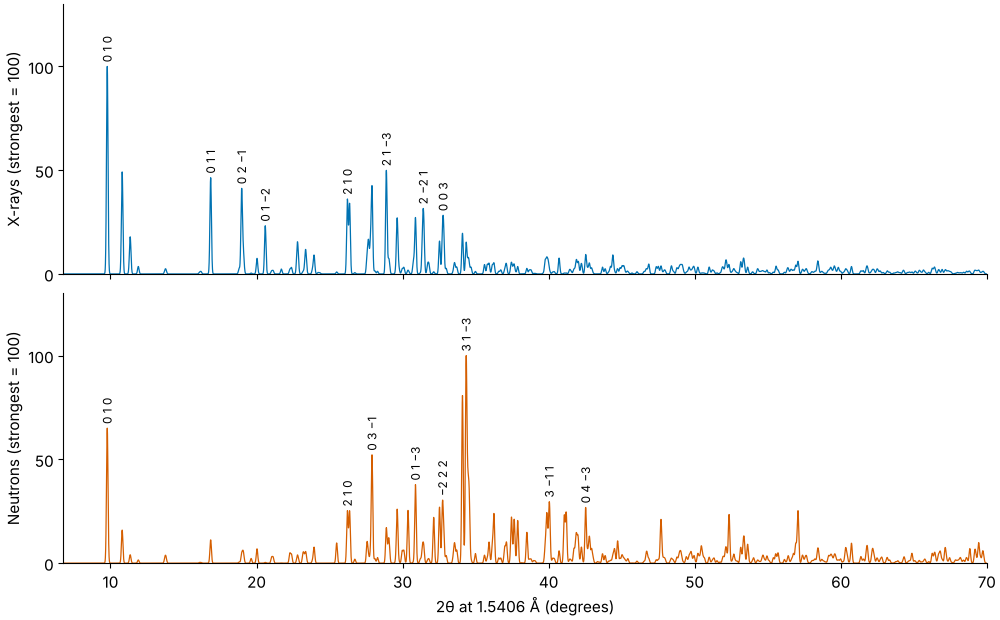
The calculated powder pattern of S5, for X-rays (top) and neutrons (bottom). Lines are given a full width of 0.12°, and some strong peaks are labelled, in the conventional cell of S5, by the reflection that adds the most at their top.

### Polymorph S5

DFT's static cell, in P1, has a = 8.757, b = 9.425 and c = 9.615 Å, with α = 106.6°, β = 117.1° and γ = 91.0°. The thermal strain comes from the learned potential's phonons in twelve strained cells. To first order it is the elastic compliance times Σ E·γ/V, where E is a mode's energy with its zero-point part, γ its Grüneisen tensor and V the volume. At 300 K that gives 1.13%, 1.74% and 1.35% along a, b and c. The cell then has a = 8.858, b = 9.590 and c = 9.745 Å, with α = 107.5°, β = 117.0° and γ = 89.7°, which is 4.2% larger in volume. The fractional coordinates are left as DFT's.

#### Thermal motion

An atom of mass m has U = Σ E·e·e*/(m·ω²), averaged over the mesh's wave vectors and summed over the branches, where E is a mode's energy with its zero-point part and e the atom's part of its eigenvector. These come from the learned potential's harmonic phonons, on a mesh of 8×6×8. A finite mesh misses a little of the longest waves' motion. At 300 K the distinct sites have the following, in Å², with B = 8π²U for the mean.

| Element and Wyckoff letter | x | y | z | Least U | Middle | Greatest | Mean U | B |
| --- | --- | --- | --- | --- | --- | --- | --- | --- |
| H a | 0.7126 | 0.3108 | 0.0199 | 0.0250 | 0.0259 | 0.0325 | 0.0278 | 2.19 |
| H a | 0.6671 | 0.2067 | 0.2415 | 0.0206 | 0.0241 | 0.0530 | 0.0326 | 2.57 |
| H a | 0.6742 | 0.0228 | 0.9539 | 0.0219 | 0.0283 | 0.0372 | 0.0291 | 2.30 |
| H a | 0.0415 | 0.3057 | 0.0142 | 0.0229 | 0.0264 | 0.0298 | 0.0263 | 2.08 |
| H a | 0.2084 | 0.4382 | 0.3895 | 0.0313 | 0.0446 | 0.0801 | 0.0520 | 4.10 |
| H a | 0.0156 | 0.0230 | 0.9691 | 0.0230 | 0.0280 | 0.0472 | 0.0327 | 2.58 |
| H a | 0.3759 | 0.3071 | 0.0141 | 0.0233 | 0.0262 | 0.0302 | 0.0266 | 2.10 |
| H a | 0.7723 | 0.7425 | 0.7158 | 0.0327 | 0.0651 | 0.0725 | 0.0568 | 4.48 |
| H a | 0.3488 | 0.0257 | 0.9699 | 0.0224 | 0.0279 | 0.0479 | 0.0327 | 2.59 |
| H a | 0.7765 | 0.4524 | 0.8105 | 0.0241 | 0.0285 | 0.0525 | 0.0350 | 2.76 |
| H a | 0.9944 | 0.7007 | 0.1152 | 0.0331 | 0.0522 | 0.1455 | 0.0769 | 6.07 |
| H a | 0.7507 | 0.1718 | 0.7741 | 0.0225 | 0.0249 | 0.0292 | 0.0255 | 2.02 |
| H a | 0.1160 | 0.4490 | 0.8240 | 0.0225 | 0.0272 | 0.0405 | 0.0301 | 2.38 |
| H a | 0.3493 | 0.7393 | 0.7147 | 0.0333 | 0.0654 | 0.0719 | 0.0569 | 4.49 |
| H a | 0.0830 | 0.1660 | 0.7678 | 0.0244 | 0.0259 | 0.0319 | 0.0274 | 2.16 |
| H a | 0.4417 | 0.4517 | 0.8086 | 0.0239 | 0.0283 | 0.0531 | 0.0351 | 2.77 |
| H a | 0.5417 | 0.6982 | 0.1265 | 0.0303 | 0.0452 | 0.1131 | 0.0629 | 4.96 |
| H a | 0.4226 | 0.1709 | 0.7732 | 0.0228 | 0.0249 | 0.0295 | 0.0257 | 2.03 |
| H a | 0.8288 | 0.9300 | 0.3019 | 0.0324 | 0.0448 | 0.0734 | 0.0502 | 3.96 |
| H a | 0.5810 | 0.4413 | 0.3904 | 0.0305 | 0.0453 | 0.0791 | 0.0516 | 4.08 |
| H a | 0.8146 | 0.2519 | 0.5387 | 0.0206 | 0.0250 | 0.0508 | 0.0321 | 2.54 |
| H a | 0.9746 | 0.1971 | 0.2402 | 0.0205 | 0.0237 | 0.0509 | 0.0317 | 2.50 |
| H a | 0.2066 | 0.0255 | 0.4002 | 0.0290 | 0.0480 | 0.1103 | 0.0624 | 4.93 |
| H a | 0.1229 | 0.2493 | 0.5382 | 0.0207 | 0.0244 | 0.0497 | 0.0316 | 2.50 |
| H a | 0.3194 | 0.2171 | 0.2410 | 0.0210 | 0.0230 | 0.0493 | 0.0311 | 2.46 |
| H a | 0.5666 | 0.0239 | 0.3798 | 0.0281 | 0.0439 | 0.1512 | 0.0744 | 5.87 |
| H a | 0.4711 | 0.2486 | 0.5411 | 0.0208 | 0.0232 | 0.0466 | 0.0302 | 2.39 |
| Mg a | 0.5332 | 0.1589 | 0.0020 | 0.0097 | 0.0131 | 0.0199 | 0.0142 | 1.12 |
| Mg a | 0.8683 | 0.1580 | 0.0023 | 0.0097 | 0.0130 | 0.0196 | 0.0141 | 1.11 |
| Mg a | 0.1966 | 0.1562 | 0.9947 | 0.0099 | 0.0148 | 0.0183 | 0.0143 | 1.13 |
| Mg a | 0.5958 | 0.3200 | 0.7873 | 0.0102 | 0.0146 | 0.0172 | 0.0140 | 1.10 |
| Mg a | 0.9240 | 0.3113 | 0.7782 | 0.0097 | 0.0134 | 0.0194 | 0.0142 | 1.12 |
| Mg a | 0.2578 | 0.3114 | 0.7784 | 0.0097 | 0.0134 | 0.0198 | 0.0143 | 1.13 |
| Mg a | 0.5682 | 0.2331 | 0.3902 | 0.0104 | 0.0146 | 0.0250 | 0.0166 | 1.31 |
| Mg a | 0.8853 | 0.1389 | 0.3770 | 0.0126 | 0.0181 | 0.0218 | 0.0175 | 1.38 |
| Mg a | 0.2227 | 0.2305 | 0.3911 | 0.0102 | 0.0146 | 0.0257 | 0.0168 | 1.33 |
| K a | 0.6720 | 0.7358 | 0.9371 | 0.0239 | 0.0331 | 0.0355 | 0.0308 | 2.43 |
| Rb a | 0.8549 | 0.5764 | 0.3054 | 0.0344 | 0.0370 | 0.0820 | 0.0511 | 4.04 |
| Rb a | 0.1452 | 0.7564 | 0.8831 | 0.0218 | 0.0328 | 0.0491 | 0.0346 | 2.73 |
| Rb a | 0.4983 | 0.9185 | 0.5881 | 0.0181 | 0.0229 | 0.0404 | 0.0271 | 2.14 |
| Rb a | 0.3001 | 0.5582 | 0.1951 | 0.0193 | 0.0252 | 0.0272 | 0.0239 | 1.89 |
| Au a | 0.2896 | 0.5830 | 0.5621 | 0.0232 | 0.0264 | 0.0286 | 0.0261 | 2.06 |
| Au a | 0.6762 | 0.5862 | 0.5630 | 0.0235 | 0.0260 | 0.0288 | 0.0261 | 2.06 |
| Au a | 0.5843 | 0.8696 | 0.2542 | 0.0224 | 0.0249 | 0.0435 | 0.0302 | 2.39 |
| Au a | 0.0886 | 0.8667 | 0.2522 | 0.0241 | 0.0279 | 0.0608 | 0.0376 | 2.97 |

| T (K) | Mean U of H | Mean U of Mg | Mean U of K | Mean U of Rb | Mean U of Au |
| --- | --- | --- | --- | --- | --- |
| 0 | 0.0221 | 0.0039 | 0.0047 | 0.0034 | 0.0022 |
| 100 | 0.0263 | 0.0063 | 0.0112 | 0.0118 | 0.0102 |
| 200 | 0.0327 | 0.0105 | 0.0208 | 0.0229 | 0.0201 |
| 300 | 0.0403 | 0.0151 | 0.0308 | 0.0342 | 0.0300 |
| 400 | 0.0486 | 0.0198 | 0.0409 | 0.0455 | 0.0400 |
| 600 | 0.0664 | 0.0294 | 0.0611 | 0.0681 | 0.0599 |
| 900 | 0.0947 | 0.0439 | 0.0916 | 0.1021 | 0.0898 |

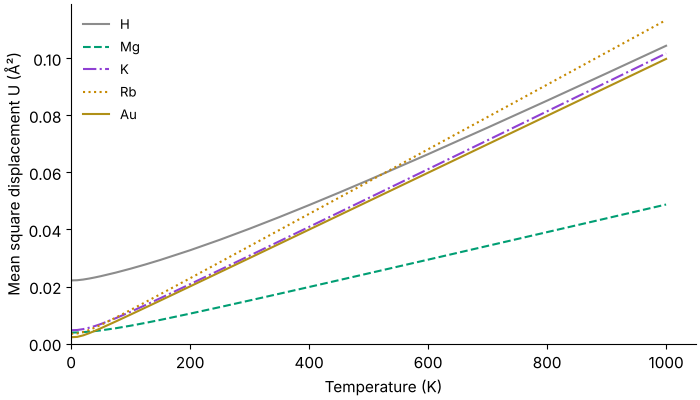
The harmonic mean square displacement along one direction in S5, averaged over directions and over each element's atoms. What remains at 0 K is zero-point motion.

#### The strongest X-ray line, worked through

For 0 1 0, d = 9.0369 Å, so 2θ = 9.78° and sin θ/λ = 0.0553 per Å. Each element's sum is over its atoms in the calculated cell of 45, and holds their phases and thermal factors.

| Element | f (electrons) | Sum, real part | Imaginary part |
| --- | --- | --- | --- |
| H | 0.95 | 1.563 | 9.316 |
| Mg | 11.42 | 1.331 | 7.980 |
| K | 18.06 | −0.088 | −0.988 |
| Rb | 35.78 | −0.892 | −2.290 |
| Au | 77.72 | −0.369 | −2.472 |

Adding f times each sum gives |F| = 197.2 electrons. The line's strength is |F|² times the number of equivalent reflections, 2, times the Lorentz and polarisation factor (1 + cos²2θ)/(sin²θ·cos θ) = 272.3. Neutrons have the same form without the factor 1 + cos²2θ.

#### Lines

From 2θ = 3.1° to 70°, 329 distinct reflections reach 1% of the strongest for X-rays or for neutrons. These are the 150 strongest. Reflections that overlap are listed apart.

| h k l | d (Å) | 2θ (°) | Equivalents | X-ray F (electrons) | X-ray strength (strongest = 100) | Neutron F (fm) | Neutron strength (strongest = 100) |
| --- | --- | --- | --- | --- | --- | --- | --- |
| 0 1 0 | 9.0369 | 9.78 | 2 | 197.2 | 100.0 | 31.7 | 80.5 |
| 0 0 1 | 8.1843 | 10.80 | 2 | 152.9 | 49.2 | 17.3 | 19.7 |
| 1 0 0 | 7.8001 | 11.33 | 2 | 70.0 | 9.3 | 6.5 | 2.5 |
| 1 0 −1 | 7.7799 | 11.36 | 2 | 70.0 | 9.3 | 6.7 | 2.7 |
| 0 1 −1 | 7.4274 | 11.91 | 2 | 45.6 | 3.6 | 5.9 | 1.9 |
| 0 1 1 | 5.2543 | 16.86 | 2 | 233.4 | 46.4 | 22.6 | 13.9 |
| 0 2 −1 | 4.6719 | 18.98 | 2 | 242.3 | 39.2 | 15.0 | 4.8 |
| 1 0 1 | 4.6520 | 19.06 | 2 | 98.2 | 6.4 | 14.2 | 4.3 |
| 1 0 −2 | 4.6391 | 19.12 | 2 | 96.3 | 6.1 | 13.0 | 3.6 |
| 2 0 −1 | 4.4287 | 20.03 | 2 | 112.2 | 7.5 | 21.0 | 8.6 |
| 0 1 −2 | 4.3086 | 20.60 | 2 | 203.1 | 23.2 | 4.9 | 0.4 |
| 1 2 −1 | 4.2205 | 21.03 | 2 | 50.1 | 1.4 | 13.7 | 3.3 |
| 1 −2 0 | 4.2002 | 21.14 | 2 | 53.5 | 1.5 | 13.9 | 3.4 |
| 2 1 −1 | 3.9868 | 22.28 | 2 | 66.5 | 2.1 | 19.0 | 5.7 |
| −2 1 1 | 3.9669 | 22.39 | 2 | 78.9 | 2.9 | 17.9 | 5.0 |
| 2 0 0 | 3.9001 | 22.78 | 2 | 153.8 | 10.8 | 14.8 | 3.3 |
| 2 0 −2 | 3.8899 | 22.84 | 2 | 128.6 | 7.5 | 12.8 | 2.5 |
| 1 2 −2 | 3.8352 | 23.17 | 2 | 43.4 | 0.8 | 16.9 | 4.2 |
| 1 −2 1 | 3.8246 | 23.24 | 2 | 42.5 | 0.8 | 16.6 | 4.0 |
| 2 1 −2 | 3.8078 | 23.34 | 2 | 134.9 | 7.9 | 16.7 | 4.0 |
| 2 −1 0 | 3.7998 | 23.39 | 2 | 110.5 | 5.3 | 15.7 | 3.6 |
| 0 2 −2 | 3.7137 | 23.94 | 2 | 130.6 | 7.0 | 23.3 | 7.5 |
| 0 2 1 | 3.4921 | 25.49 | 2 | 51.7 | 1.0 | 31.4 | 12.0 |
| 2 1 0 | 3.3958 | 26.22 | 2 | 323.7 | 35.6 | 51.7 | 30.9 |
| −2 1 2 | 3.3769 | 26.37 | 2 | 316.0 | 33.6 | 51.9 | 30.8 |
| 1 −1 2 | 3.2338 | 27.56 | 2 | 114.0 | 4.0 | 24.6 | 6.4 |
| 1 1 −3 | 3.2319 | 27.58 | 2 | 113.5 | 3.9 | 23.9 | 6.0 |
| 2 2 −2 | 3.2218 | 27.67 | 2 | 221.1 | 14.8 | 19.5 | 4.0 |
| 2 −2 0 | 3.2065 | 27.80 | 2 | 217.3 | 14.2 | 21.9 | 5.0 |
| 0 3 −1 | 3.1945 | 27.91 | 2 | 370.2 | 40.9 | 79.0 | 64.1 |
| −2 2 1 | 3.1529 | 28.28 | 2 | 65.8 | 1.3 | 18.3 | 3.3 |
| 2 −1 1 | 3.0886 | 28.88 | 2 | 295.5 | 24.2 | 32.6 | 10.2 |
| 2 1 −3 | 3.0878 | 28.89 | 2 | 305.2 | 25.8 | 33.5 | 10.8 |
| 1 0 2 | 3.0738 | 29.03 | 2 | 123.2 | 4.2 | 31.7 | 9.6 |
| 1 0 −3 | 3.0676 | 29.09 | 2 | 129.5 | 4.6 | 29.6 | 8.3 |
| 0 3 0 | 3.0123 | 29.63 | 2 | 298.6 | 23.4 | 57.0 | 29.8 |
| 1 3 −1 | 2.9790 | 29.97 | 2 | 96.1 | 2.4 | 28.0 | 7.0 |
| 1 −3 0 | 2.9677 | 30.09 | 2 | 109.6 | 3.0 | 28.4 | 7.2 |
| 0 3 −2 | 2.9407 | 30.37 | 2 | 69.1 | 1.2 | 59.8 | 31.3 |
| 3 0 −1 | 2.9071 | 30.73 | 2 | 118.1 | 3.4 | 7.3 | 0.5 |
| 0 1 −3 | 2.8932 | 30.88 | 2 | 334.9 | 26.9 | 74.3 | 46.9 |
| 2 2 −3 | 2.8490 | 31.37 | 2 | 290.6 | 19.6 | 29.1 | 7.0 |
| 2 −2 1 | 2.8423 | 31.45 | 2 | 305.9 | 21.6 | 32.4 | 8.6 |
| 3 1 −2 | 2.8191 | 31.71 | 2 | 136.9 | 4.2 | 14.3 | 1.7 |
| −3 1 1 | 2.8114 | 31.80 | 2 | 136.4 | 4.2 | 16.8 | 2.3 |
| 0 2 −3 | 2.7836 | 32.13 | 2 | 69.0 | 1.0 | 58.9 | 27.3 |
| 2 2 0 | 2.7505 | 32.53 | 2 | 271.7 | 15.8 | 65.9 | 33.4 |
| −2 2 2 | 2.7339 | 32.73 | 2 | 283.0 | 17.0 | 65.6 | 32.7 |
| 0 0 3 | 2.7281 | 32.80 | 2 | 290.7 | 17.8 | 35.0 | 9.3 |
| 3 1 −1 | 2.7255 | 32.83 | 2 | 105.0 | 2.3 | 27.0 | 5.5 |
| −3 1 2 | 2.7134 | 32.98 | 2 | 112.9 | 2.7 | 24.4 | 4.5 |
| 2 1 1 | 2.6690 | 33.55 | 2 | 142.7 | 4.1 | 34.9 | 8.8 |
| −1 3 1 | 2.6653 | 33.60 | 2 | 70.9 | 1.0 | 22.4 | 3.6 |
| −2 1 3 | 2.6565 | 33.71 | 2 | 121.6 | 2.9 | 32.0 | 7.4 |
| 0 2 2 | 2.6272 | 34.10 | 2 | 318.0 | 19.6 | 119.1 | 100.0 |
| 3 1 −3 | 2.6091 | 34.34 | 2 | 203.5 | 7.9 | 95.4 | 63.3 |
| 3 −1 0 | 2.6076 | 34.36 | 2 | 198.1 | 7.5 | 92.9 | 59.9 |
| 3 0 0 | 2.6000 | 34.47 | 2 | 111.1 | 2.3 | 73.0 | 36.9 |
| 3 0 −3 | 2.5933 | 34.56 | 2 | 106.8 | 2.1 | 72.4 | 36.1 |
| 0 3 1 | 2.5626 | 34.99 | 2 | 80.9 | 1.2 | 29.2 | 5.7 |
| 3 2 −2 | 2.5192 | 35.61 | 2 | 160.0 | 4.5 | 27.1 | 4.8 |
| −3 2 1 | 2.5062 | 35.80 | 2 | 158.5 | 4.4 | 20.5 | 2.7 |
| 2 3 −1 | 2.4981 | 35.92 | 2 | 168.8 | 4.9 | 44.0 | 12.4 |
| −2 3 1 | 2.4834 | 36.14 | 2 | 153.0 | 4.0 | 38.3 | 9.3 |
| 0 3 −3 | 2.4758 | 36.25 | 2 | 172.9 | 5.1 | 67.8 | 28.9 |
| 3 2 −3 | 2.4283 | 36.99 | 2 | 97.2 | 1.5 | 38.8 | 9.1 |
| 3 −2 0 | 2.4203 | 37.12 | 2 | 101.2 | 1.6 | 41.9 | 10.6 |
| 0 1 3 | 2.3990 | 37.46 | 2 | 172.0 | 4.7 | 66.8 | 26.5 |
| 3 2 −1 | 2.3877 | 37.64 | 2 | 147.7 | 3.4 | 64.6 | 24.5 |
| −3 2 2 | 2.3732 | 37.88 | 2 | 152.3 | 3.6 | 66.1 | 25.4 |
| 0 4 −2 | 2.3360 | 38.51 | 2 | 134.0 | 2.7 | 57.1 | 18.4 |
| 2 2 1 | 2.2651 | 39.76 | 2 | 199.5 | 5.5 | 39.1 | 8.1 |
| 0 4 0 | 2.2592 | 39.87 | 2 | 214.4 | 6.3 | 71.1 | 26.8 |
| −2 2 3 | 2.2539 | 39.97 | 2 | 191.3 | 5.0 | 36.8 | 7.1 |
| 3 −1 1 | 2.2503 | 40.04 | 2 | 53.8 | 0.4 | 60.9 | 19.5 |
| 3 1 −4 | 2.2484 | 40.07 | 2 | 52.7 | 0.4 | 56.4 | 16.7 |
| 4 0 −2 | 2.2143 | 40.71 | 2 | 238.2 | 7.4 | 37.8 | 7.3 |
| 3 0 1 | 2.1959 | 41.07 | 2 | 57.9 | 0.4 | 74.3 | 27.8 |
| 3 0 −4 | 2.1891 | 41.20 | 2 | 61.2 | 0.5 | 76.9 | 29.6 |
| 3 3 −2 | 2.1627 | 41.73 | 2 | 25.5 | 0.1 | 40.2 | 7.9 |
| 0 1 −4 | 2.1570 | 41.85 | 2 | 43.2 | 0.2 | 37.8 | 7.0 |
| 0 2 −4 | 2.1543 | 41.90 | 2 | 171.5 | 3.6 | 48.7 | 11.5 |
| −3 3 1 | 2.1498 | 41.99 | 2 | 37.2 | 0.2 | 43.7 | 9.2 |
| 3 3 −3 | 2.1479 | 42.03 | 2 | 133.2 | 2.2 | 34.2 | 5.6 |
| −4 1 2 | 2.1476 | 42.04 | 2 | 169.5 | 3.5 | 18.5 | 1.7 |
| 3 −3 0 | 2.1377 | 42.24 | 2 | 143.8 | 2.5 | 40.1 | 7.7 |
| 0 4 −3 | 2.1237 | 42.53 | 2 | 260.7 | 8.1 | 83.2 | 32.7 |
| 3 2 0 | 2.1172 | 42.67 | 2 | 134.3 | 2.1 | 36.9 | 6.4 |
| 0 3 2 | 2.1119 | 42.78 | 2 | 191.1 | 4.3 | 50.5 | 11.9 |
| 2 4 −2 | 2.1103 | 42.82 | 2 | 82.8 | 0.8 | 29.2 | 4.0 |
| −3 2 3 | 2.1046 | 42.94 | 2 | 145.8 | 2.5 | 40.6 | 7.7 |
| 2 4 −3 | 2.0702 | 43.69 | 2 | 170.9 | 3.3 | 35.3 | 5.6 |
| 2 −4 1 | 2.0621 | 43.87 | 2 | 150.3 | 2.5 | 31.7 | 4.5 |
| 0 3 −4 | 2.0391 | 44.39 | 2 | 255.3 | 7.0 | 15.3 | 1.0 |
| 3 1 1 | 2.0337 | 44.51 | 2 | 98.1 | 1.0 | 43.0 | 8.1 |
| −3 3 2 | 2.0254 | 44.71 | 2 | 126.4 | 1.7 | 32.1 | 4.5 |
| −3 1 4 | 2.0244 | 44.73 | 2 | 92.1 | 0.9 | 45.9 | 9.1 |
| 0 4 1 | 2.0119 | 45.02 | 2 | 185.0 | 3.6 | 33.2 | 4.7 |
| 1 4 −4 | 1.9442 | 46.68 | 2 | 99.5 | 1.0 | 30.6 | 3.8 |
| 1 −4 3 | 1.9418 | 46.74 | 2 | 108.1 | 1.1 | 32.1 | 4.1 |
| 2 4 −4 | 1.9176 | 47.37 | 2 | 191.9 | 3.4 | 22.5 | 2.0 |
| 2 −4 2 | 1.9123 | 47.51 | 2 | 189.7 | 3.3 | 22.4 | 2.0 |
| 0 5 −2 | 1.9056 | 47.68 | 2 | 191.8 | 3.4 | 76.2 | 22.5 |
| 2 0 3 | 1.8596 | 48.94 | 2 | 159.1 | 2.2 | 34.0 | 4.3 |
| 2 0 −5 | 1.8552 | 49.06 | 2 | 143.9 | 1.8 | 32.7 | 3.9 |
| 3 4 −2 | 1.8427 | 49.42 | 2 | 84.1 | 0.6 | 31.2 | 3.6 |
| −3 4 1 | 1.8317 | 49.74 | 2 | 89.0 | 0.7 | 30.8 | 3.4 |
| −4 3 1 | 1.8152 | 50.22 | 2 | 171.3 | 2.4 | 31.8 | 3.6 |
| 0 5 −3 | 1.8114 | 50.33 | 2 | 58.1 | 0.3 | 30.5 | 3.3 |
| 0 5 0 | 1.8074 | 50.45 | 2 | 65.7 | 0.3 | 52.5 | 9.7 |
| 1 2 3 | 1.8039 | 50.56 | 2 | 73.6 | 0.4 | 32.1 | 3.6 |
| 2 5 −3 | 1.7538 | 52.11 | 2 | 198.4 | 3.0 | 40.6 | 5.5 |
| 0 3 3 | 1.7514 | 52.18 | 2 | 227.1 | 3.9 | 39.3 | 5.1 |
| 2 −5 1 | 1.7472 | 52.32 | 2 | 200.4 | 3.0 | 38.7 | 5.0 |
| 0 4 2 | 1.7460 | 52.36 | 2 | 97.7 | 0.7 | 84.3 | 23.6 |
| 0 2 −5 | 1.7362 | 52.68 | 2 | 177.3 | 2.3 | 39.4 | 5.1 |
| 4 0 1 | 1.7219 | 53.15 | 2 | 174.0 | 2.2 | 37.4 | 4.5 |
| 2 1 3 | 1.7219 | 53.15 | 2 | 221.9 | 3.5 | 37.3 | 4.5 |
| −2 1 5 | 1.7168 | 53.32 | 2 | 217.6 | 3.4 | 35.2 | 4.0 |
| 4 0 −5 | 1.7167 | 53.32 | 2 | 169.4 | 2.0 | 39.9 | 5.1 |
| 3 1 2 | 1.7146 | 53.39 | 2 | 202.7 | 2.9 | 52.8 | 9.0 |
| −3 1 5 | 1.7078 | 53.62 | 2 | 211.0 | 3.1 | 58.7 | 11.0 |
| 2 5 −1 | 1.6771 | 54.68 | 2 | 126.5 | 1.1 | 35.0 | 3.8 |
| −2 5 1 | 1.6697 | 54.95 | 2 | 141.5 | 1.3 | 34.0 | 3.5 |
| 3 4 −5 | 1.6533 | 55.54 | 2 | 114.4 | 0.8 | 37.5 | 4.2 |
| 3 −4 2 | 1.6488 | 55.70 | 2 | 114.1 | 0.8 | 36.7 | 4.0 |
| 4 4 −3 | 1.6299 | 56.41 | 2 | 138.4 | 1.2 | 34.1 | 3.4 |
| −4 4 1 | 1.6205 | 56.76 | 2 | 162.2 | 1.6 | 42.0 | 5.1 |
| 2 −2 4 | 1.6169 | 56.90 | 2 | 186.6 | 2.1 | 45.3 | 5.9 |
| 2 2 −6 | 1.6160 | 56.94 | 2 | 179.5 | 2.0 | 45.0 | 5.9 |
| 3 −2 3 | 1.6129 | 57.05 | 2 | 209.9 | 2.7 | 72.8 | 15.3 |
| 3 2 −6 | 1.6121 | 57.09 | 2 | 211.7 | 2.7 | 74.1 | 15.9 |
| 5 −1 0 | 1.5785 | 58.42 | 2 | 142.7 | 1.2 | 35.6 | 3.5 |
| 0 6 −1 | 1.5782 | 58.43 | 2 | 243.7 | 3.4 | 23.6 | 1.6 |
| 5 1 −5 | 1.5774 | 58.46 | 2 | 137.2 | 1.1 | 34.4 | 3.3 |
| 5 0 0 | 1.5600 | 59.18 | 2 | 141.1 | 1.1 | 35.9 | 3.5 |
| 4 3 0 | 1.5329 | 60.33 | 2 | 150.4 | 1.2 | 38.7 | 4.0 |
| 0 1 5 | 1.5237 | 60.73 | 2 | 176.6 | 1.7 | 46.1 | 5.6 |
| −4 3 4 | 1.5237 | 60.74 | 2 | 150.7 | 1.2 | 40.0 | 4.2 |
| 3 5 −1 | 1.4996 | 61.82 | 2 | 143.0 | 1.0 | 43.1 | 4.8 |
| −3 5 2 | 1.4912 | 62.20 | 2 | 155.5 | 1.2 | 42.9 | 4.7 |
| 0 3 4 | 1.4782 | 62.81 | 2 | 67.4 | 0.2 | 36.0 | 3.2 |
| 0 3 −6 | 1.4362 | 64.87 | 2 | 138.2 | 0.9 | 48.0 | 5.5 |
| 3 6 −4 | 1.3990 | 66.82 | 2 | 65.8 | 0.2 | 50.9 | 5.9 |
| 3 −6 1 | 1.3930 | 67.14 | 2 | 73.9 | 0.2 | 48.2 | 5.3 |
| 6 2 −2 | 1.3628 | 68.84 | 2 | 147.6 | 0.9 | 62.1 | 8.5 |
| −6 2 4 | 1.3567 | 69.19 | 2 | 143.7 | 0.8 | 55.7 | 6.8 |
| 3 6 −5 | 1.3527 | 69.42 | 2 | 98.9 | 0.4 | 44.7 | 4.3 |
| 6 1 −1 | 1.3521 | 69.46 | 2 | 123.6 | 0.6 | 48.1 | 5.0 |
| 3 −6 2 | 1.3479 | 69.70 | 2 | 99.8 | 0.4 | 43.8 | 4.2 |

### Limits

As a test, six supercells were drawn from the harmonic phonons' own distribution of displacements, with zero-point motion. This is the rms force that the harmonic constants miss in them, as a share of the whole, at the first of 100, 300 and 600 K where it passes 40%. The test's supercell is smaller than the phonons', and has harmonic constants of its own. A large share need not shift an element's mean frequency much.

| T (K) | All atoms of S5 | H | Mg | K | Rb | Au |
| --- | --- | --- | --- | --- | --- | --- |
| 100 | 39% | 37% | 42% | 40% | 35% | 43% |
| 300 | 45% | 44% | 46% | 41% | 49% | 45% |

Texture, absorption, anomalous scattering and diffuse scattering are left out. In S5 45% of the rms force at 300 K isn't harmonic, so its values at that temperature and above are rough. For Au in S5 43% of the rms force isn't harmonic at 100 K, so that element's motion is rough from there. No separate long-range electric term is added to the phonons, so the splitting of longitudinal from transverse optical modes is missing at Γ and rough near it. Ordinary hydrogen gives neutrons a large incoherent background, and the deuteride's strengths would differ.

## Local structure and the atoms' vibrations of polymorph S5

The phonons here are calculated in the learned interatomic potential that was used for the structure search.

Total scattering and X-ray absorption fine structure see distances between atoms, blurred by vibration. Neighbours tend to move together, so the blur is less than their separate motions would give. For two atoms joined by the unit vector d, the mean square relative displacement is σ² = d·U₁·d + d·U₂·d − 2⟨(d·u₁)(d·u₂)⟩, where U is an atom's own mean square displacement and the last term is summed over all the phonons with their phases.

### Polymorph S5

The phonons are the learned potential's, from a supercell of 2970 atoms and a mesh of 8×6×8 wave vectors. Distances are those of its static structure, with no thermal expansion.

#### Near contacts

Each row is a set of contacts that symmetry makes equal, in the first shell of its two elements. Two elements are listed if their shortest distance is within 1.25 times the larger of their nearest-neighbour distances. A shell ends at the widest gap in their distances that begins within 1.35 times the shortest. σ² is in Å². The last column is the share of the two atoms' separate motion at 300 K that their moving together removes.

| Pair | Length (Å) | In the primitive cell | σ² at 20 K | σ² at 100 K | σ² at 200 K | σ² at 300 K | σ² at 450 K | σ² at 600 K | Correlation |
| --- | --- | --- | --- | --- | --- | --- | --- | --- | --- |
| Mg–H | 1.857 | 1 | 0.0156 | 0.0157 | 0.0159 | 0.0163 | 0.0174 | 0.0191 | 70% |
| Mg–H | 1.868 | 1 | 0.0152 | 0.0152 | 0.0154 | 0.0157 | 0.0166 | 0.0181 | 59% |
| Mg–H | 1.876 | 1 | 0.0154 | 0.0155 | 0.0156 | 0.0159 | 0.0170 | 0.0186 | 58% |
| Mg–H | 1.876 | 1 | 0.0147 | 0.0148 | 0.0151 | 0.0155 | 0.0166 | 0.0182 | 60% |
| Mg–H | 1.878 | 1 | 0.0155 | 0.0155 | 0.0157 | 0.0160 | 0.0171 | 0.0187 | 57% |
| Mg–H | 1.878 | 1 | 0.0154 | 0.0155 | 0.0156 | 0.0160 | 0.0170 | 0.0186 | 57% |
| Mg–H | 1.888 | 1 | 0.0153 | 0.0154 | 0.0157 | 0.0161 | 0.0173 | 0.0190 | 59% |
| Mg–H | 1.894 | 1 | 0.0155 | 0.0156 | 0.0158 | 0.0162 | 0.0174 | 0.0192 | 57% |
| Mg–H | 1.898 | 1 | 0.0156 | 0.0157 | 0.0160 | 0.0164 | 0.0176 | 0.0194 | 57% |
| Mg–H | 1.904 | 1 | 0.0159 | 0.0159 | 0.0162 | 0.0167 | 0.0179 | 0.0198 | 55% |
| Mg–H | 1.907 | 1 | 0.0159 | 0.0160 | 0.0163 | 0.0168 | 0.0181 | 0.0200 | 56% |
| Mg–H | 1.917 | 1 | 0.0167 | 0.0168 | 0.0170 | 0.0176 | 0.0191 | 0.0213 | 58% |
| Mg–H | 1.918 | 1 | 0.0168 | 0.0169 | 0.0172 | 0.0177 | 0.0192 | 0.0215 | 58% |
| Mg–H | 1.936 | 1 | 0.0161 | 0.0162 | 0.0168 | 0.0177 | 0.0195 | 0.0220 | 47% |
| Mg–H | 1.938 | 1 | 0.0161 | 0.0163 | 0.0169 | 0.0178 | 0.0197 | 0.0222 | 48% |
| Mg–H | 1.941 | 1 | 0.0163 | 0.0165 | 0.0171 | 0.0181 | 0.0201 | 0.0227 | 46% |
| Mg–H | 1.941 | 1 | 0.0153 | 0.0157 | 0.0167 | 0.0181 | 0.0208 | 0.0241 | 69% |
| Mg–H | 1.942 | 1 | 0.0162 | 0.0164 | 0.0170 | 0.0179 | 0.0198 | 0.0224 | 47% |
| Mg–H | 1.944 | 1 | 0.0152 | 0.0154 | 0.0162 | 0.0174 | 0.0195 | 0.0222 | 51% |
| Mg–H | 1.950 | 1 | 0.0154 | 0.0156 | 0.0164 | 0.0175 | 0.0197 | 0.0223 | 50% |
| Mg–H | 1.950 | 1 | 0.0166 | 0.0168 | 0.0174 | 0.0183 | 0.0202 | 0.0229 | 47% |
| Mg–H | 1.951 | 1 | 0.0154 | 0.0156 | 0.0165 | 0.0177 | 0.0200 | 0.0227 | 50% |
| Mg–H | 1.952 | 1 | 0.0156 | 0.0159 | 0.0167 | 0.0178 | 0.0200 | 0.0228 | 50% |
| Mg–H | 1.954 | 1 | 0.0167 | 0.0169 | 0.0174 | 0.0184 | 0.0204 | 0.0231 | 46% |
| Mg–H | 1.955 | 1 | 0.0167 | 0.0169 | 0.0175 | 0.0184 | 0.0205 | 0.0232 | 47% |
| Mg–H | 1.958 | 1 | 0.0165 | 0.0168 | 0.0179 | 0.0195 | 0.0228 | 0.0267 | 68% |
| Mg–H | 1.960 | 1 | 0.0168 | 0.0170 | 0.0176 | 0.0186 | 0.0207 | 0.0235 | 46% |
| Mg–H | 1.965 | 1 | 0.0171 | 0.0174 | 0.0183 | 0.0195 | 0.0221 | 0.0253 | 54% |
| Mg–H | 1.968 | 1 | 0.0179 | 0.0181 | 0.0187 | 0.0197 | 0.0220 | 0.0251 | 52% |
| Mg–H | 1.968 | 1 | 0.0173 | 0.0175 | 0.0184 | 0.0197 | 0.0223 | 0.0256 | 52% |
| Mg–H | 1.971 | 1 | 0.0174 | 0.0178 | 0.0187 | 0.0202 | 0.0234 | 0.0272 | 67% |
| Mg–H | 1.972 | 1 | 0.0176 | 0.0179 | 0.0188 | 0.0203 | 0.0234 | 0.0273 | 67% |
| Mg–H | 1.972 | 1 | 0.0173 | 0.0175 | 0.0181 | 0.0190 | 0.0212 | 0.0241 | 48% |
| Mg–H | 1.975 | 1 | 0.0183 | 0.0184 | 0.0190 | 0.0199 | 0.0222 | 0.0254 | 53% |
| Mg–H | 1.976 | 1 | 0.0183 | 0.0185 | 0.0190 | 0.0199 | 0.0223 | 0.0254 | 53% |
| Mg–H | 1.978 | 1 | 0.0183 | 0.0184 | 0.0189 | 0.0198 | 0.0221 | 0.0252 | 50% |
| Mg–H | 1.979 | 1 | 0.0183 | 0.0184 | 0.0190 | 0.0199 | 0.0222 | 0.0253 | 50% |
| Mg–H | 1.982 | 1 | 0.0176 | 0.0178 | 0.0185 | 0.0195 | 0.0218 | 0.0249 | 49% |
| Mg–H | 1.985 | 1 | 0.0179 | 0.0181 | 0.0187 | 0.0198 | 0.0221 | 0.0253 | 48% |
| Mg–H | 1.989 | 1 | 0.0178 | 0.0182 | 0.0193 | 0.0208 | 0.0238 | 0.0275 | 48% |
| Mg–H | 1.993 | 1 | 0.0162 | 0.0166 | 0.0179 | 0.0195 | 0.0225 | 0.0260 | 47% |
| Mg–H | 1.994 | 1 | 0.0181 | 0.0185 | 0.0196 | 0.0212 | 0.0244 | 0.0284 | 50% |
| Mg–H | 1.995 | 1 | 0.0180 | 0.0183 | 0.0190 | 0.0201 | 0.0226 | 0.0260 | 49% |
| Mg–H | 1.995 | 1 | 0.0186 | 0.0187 | 0.0194 | 0.0205 | 0.0231 | 0.0265 | 46% |
| Mg–H | 1.996 | 1 | 0.0186 | 0.0188 | 0.0195 | 0.0206 | 0.0232 | 0.0267 | 46% |
| Mg–H | 1.999 | 1 | 0.0191 | 0.0193 | 0.0199 | 0.0210 | 0.0237 | 0.0273 | 49% |
| Mg–H | 2.000 | 1 | 0.0163 | 0.0168 | 0.0181 | 0.0199 | 0.0230 | 0.0267 | 47% |
| Mg–H | 2.005 | 1 | 0.0194 | 0.0195 | 0.0202 | 0.0214 | 0.0242 | 0.0279 | 48% |
| Mg–H | 2.018 | 1 | 0.0195 | 0.0198 | 0.0206 | 0.0220 | 0.0252 | 0.0292 | 49% |
| Mg–H | 2.019 | 1 | 0.0196 | 0.0198 | 0.0207 | 0.0221 | 0.0253 | 0.0293 | 49% |
| Mg–H | 2.021 | 1 | 0.0192 | 0.0195 | 0.0205 | 0.0220 | 0.0253 | 0.0294 | 46% |
| Mg–H | 2.027 | 1 | 0.0199 | 0.0201 | 0.0209 | 0.0224 | 0.0256 | 0.0298 | 43% |
| Mg–H | 2.035 | 1 | 0.0202 | 0.0204 | 0.0213 | 0.0229 | 0.0263 | 0.0307 | 42% |
| K–H | 2.646 | 1 | 0.0258 | 0.0275 | 0.0313 | 0.0365 | 0.0461 | 0.0570 | 54% |
| K–H | 2.648 | 1 | 0.0269 | 0.0283 | 0.0317 | 0.0366 | 0.0460 | 0.0567 | 53% |
| K–H | 2.663 | 1 | 0.0300 | 0.0320 | 0.0371 | 0.0446 | 0.0580 | 0.0727 | 54% |
| K–H | 2.672 | 1 | 0.0304 | 0.0324 | 0.0376 | 0.0453 | 0.0590 | 0.0740 | 53% |
| K–H | 2.673 | 1 | 0.0205 | 0.0237 | 0.0300 | 0.0368 | 0.0480 | 0.0599 | 40% |
| K–H | 2.899 | 1 | 0.0236 | 0.0301 | 0.0414 | 0.0536 | 0.0728 | 0.0928 | 18% |
| K–H | 2.967 | 1 | 0.0238 | 0.0305 | 0.0422 | 0.0547 | 0.0745 | 0.0951 | 13% |
| K–H | 3.094 | 1 | 0.0399 | 0.0457 | 0.0596 | 0.0771 | 0.1062 | 0.1368 | 14% |
| Rb–H | 2.735 | 1 | 0.0187 | 0.0208 | 0.0245 | 0.0287 | 0.0358 | 0.0436 | 42% |
| Rb–H | 2.743 | 1 | 0.0229 | 0.0247 | 0.0287 | 0.0336 | 0.0424 | 0.0521 | 55% |
| Rb–H | 2.754 | 1 | 0.0178 | 0.0202 | 0.0248 | 0.0299 | 0.0380 | 0.0468 | 42% |
| Rb–H | 2.765 | 1 | 0.0188 | 0.0208 | 0.0244 | 0.0285 | 0.0354 | 0.0431 | 39% |
| Rb–H | 2.775 | 1 | 0.0243 | 0.0261 | 0.0303 | 0.0356 | 0.0452 | 0.0558 | 54% |
| Rb–H | 2.786 | 1 | 0.0193 | 0.0216 | 0.0257 | 0.0303 | 0.0380 | 0.0465 | 39% |
| Rb–H | 2.793 | 1 | 0.0184 | 0.0209 | 0.0255 | 0.0305 | 0.0388 | 0.0477 | 38% |
| Rb–H | 2.816 | 1 | 0.0259 | 0.0280 | 0.0329 | 0.0392 | 0.0505 | 0.0628 | 49% |
| Rb–H | 2.817 | 1 | 0.0198 | 0.0228 | 0.0278 | 0.0333 | 0.0425 | 0.0525 | 36% |
| Rb–H | 2.820 | 1 | 0.0259 | 0.0280 | 0.0329 | 0.0394 | 0.0508 | 0.0632 | 47% |
| Rb–H | 2.827 | 1 | 0.0216 | 0.0283 | 0.0384 | 0.0490 | 0.0658 | 0.0835 | 44% |
| Rb–H | 2.841 | 1 | 0.0187 | 0.0223 | 0.0284 | 0.0350 | 0.0456 | 0.0569 | 34% |
| Rb–H | 2.875 | 1 | 0.0278 | 0.0316 | 0.0390 | 0.0484 | 0.0642 | 0.0813 | 51% |
| Rb–H | 2.880 | 1 | 0.0274 | 0.0296 | 0.0338 | 0.0397 | 0.0507 | 0.0629 | 43% |
| Rb–H | 2.881 | 1 | 0.0284 | 0.0320 | 0.0394 | 0.0487 | 0.0646 | 0.0816 | 50% |
| Rb–H | 2.906 | 1 | 0.0369 | 0.0408 | 0.0510 | 0.0644 | 0.0873 | 0.1116 | 58% |
| Rb–H | 2.922 | 1 | 0.0270 | 0.0301 | 0.0359 | 0.0433 | 0.0561 | 0.0703 | 46% |
| Rb–H | 2.938 | 1 | 0.0301 | 0.0338 | 0.0410 | 0.0502 | 0.0662 | 0.0836 | 47% |
| Rb–H | 2.942 | 1 | 0.0303 | 0.0340 | 0.0413 | 0.0507 | 0.0670 | 0.0846 | 47% |
| Rb–H | 2.943 | 1 | 0.0286 | 0.0312 | 0.0365 | 0.0436 | 0.0563 | 0.0704 | 24% |
| Rb–H | 2.971 | 1 | 0.0300 | 0.0332 | 0.0395 | 0.0478 | 0.0625 | 0.0786 | 23% |
| Rb–H | 3.017 | 1 | 0.0399 | 0.0499 | 0.0688 | 0.0911 | 0.1274 | 0.1651 | 53% |
| Rb–H | 3.198 | 1 | 0.0385 | 0.0471 | 0.0637 | 0.0836 | 0.1160 | 0.1500 | 31% |
| Rb–H | 3.236 | 1 | 0.0431 | 0.0601 | 0.0885 | 0.1204 | 0.1711 | 0.2233 | 33% |
| Rb–H | 3.238 | 1 | 0.0385 | 0.0470 | 0.0635 | 0.0833 | 0.1156 | 0.1495 | 28% |
| Rb–H | 3.307 | 1 | 0.0305 | 0.0362 | 0.0462 | 0.0579 | 0.0778 | 0.0990 | 13% |
| Rb–H | 3.377 | 1 | 0.0311 | 0.0384 | 0.0507 | 0.0648 | 0.0881 | 0.1128 | 9% |
| Rb–H | 3.390 | 1 | 0.0434 | 0.0601 | 0.0880 | 0.1193 | 0.1693 | 0.2208 | 17% |
| Rb–H | 3.401 | 1 | 0.0279 | 0.0475 | 0.0760 | 0.1055 | 0.1509 | 0.1970 | 11% |
| H–Au | 1.620 | 1 | 0.0084 | 0.0084 | 0.0084 | 0.0084 | 0.0085 | 0.0086 | 86% |
| H–Au | 1.621 | 1 | 0.0084 | 0.0084 | 0.0084 | 0.0085 | 0.0085 | 0.0086 | 86% |
| H–Au | 1.625 | 1 | 0.0086 | 0.0086 | 0.0086 | 0.0086 | 0.0087 | 0.0088 | 86% |
| H–Au | 1.639 | 1 | 0.0089 | 0.0090 | 0.0090 | 0.0091 | 0.0092 | 0.0095 | 83% |
| H–Au | 1.643 | 1 | 0.0087 | 0.0087 | 0.0088 | 0.0088 | 0.0089 | 0.0091 | 85% |
| H–Au | 1.643 | 1 | 0.0087 | 0.0087 | 0.0088 | 0.0088 | 0.0089 | 0.0091 | 85% |
| H–Au | 1.644 | 1 | 0.0087 | 0.0087 | 0.0088 | 0.0088 | 0.0089 | 0.0092 | 85% |
| H–Au | 1.660 | 1 | 0.0091 | 0.0092 | 0.0093 | 0.0094 | 0.0096 | 0.0100 | 82% |
| H–Au | 1.980 | 1 | 0.0254 | 0.0295 | 0.0362 | 0.0442 | 0.0579 | 0.0728 | 45% |

Where a shell is narrow, a measurement sees its thermal σ² and the static variance of its lengths added together. By kind, and split at any gap of over 0.2 Å, these are:

| Pair | Contacts in the primitive cell | Mean length (Å) | Static variance (Å²) | Thermal σ² at 20 K (Å²) | At 300 K | Range of lengths (Å) | Range of σ² at 300 K |
| --- | --- | --- | --- | --- | --- | --- | --- |
| Mg–H | 53 | 1.955 | 0.0020 | 0.0170 | 0.0189 | 1.857 to 2.035 | 0.0155 to 0.0229 |
| K–H from 2.65 Å | 5 | 2.660 | 0.0001 | 0.0267 | 0.0400 | 2.646 to 2.673 | 0.0365 to 0.0453 |
| K–H from 2.90 Å | 3 | 2.987 | 0.0065 | 0.0291 | 0.0618 | 2.899 to 3.094 | 0.0536 to 0.0771 |
| Rb–H | 29 | 2.962 | 0.0440 | 0.0280 | 0.0543 | 2.735 to 3.401 | 0.0285 to 0.1204 |
| H–Au from 1.62 Å | 8 | 1.637 | 0.0002 | 0.0087 | 0.0088 | 1.620 to 1.660 | 0.0084 to 0.0094 |
| H–Au from 1.98 Å | 1 | 1.980 | 0.0000 | 0.0254 | 0.0442 | 1.980 to 1.980 | 0.0442 to 0.0442 |

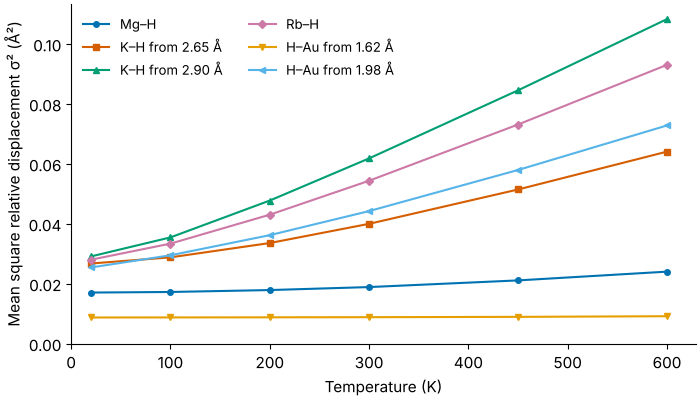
The mean σ² of each kind of near contact in S5. A stiff bond has a small value that rises slowly.

#### Pair distribution

Every pair within 13.5 Å adds a Gaussian of variance σ² at its distance. With ρᵢⱼ(r) the pairs of two elements per Å and per atom, each counted from both of its atoms, ρ the atoms per Å³ and w an element's weight, G(r) = Σ wᵢ·wⱼ·ρᵢⱼ(r)/(⟨w⟩²·r) − 4πr·ρ. Here ρ = 1/14.824. For X-rays w is taken as the atomic number. At 300 K, in 1/Å²:

| r (Å) | X-rays |
| --- | --- |
| 1.20 | −1.02 |
| 1.30 | −1.10 |
| 1.40 | −1.17 |
| 1.50 | −1.12 |
| 1.60 | −0.98 |
| 1.70 | −1.09 |
| 1.80 | −1.30 |
| 1.90 | −1.38 |
| 2.00 | −1.48 |
| 2.10 | −1.64 |
| 2.20 | −1.80 |
| 2.30 | −1.91 |
| 2.40 | −1.99 |
| 2.50 | −2.04 |
| 2.60 | −2.07 |
| 2.70 | −2.08 |
| 2.80 | −1.93 |
| 2.90 | −1.56 |
| 3.00 | −1.24 |
| 3.10 | −0.74 |
| 3.20 | 0.31 |
| 3.30 | 2.27 |
| 3.40 | 4.73 |
| 3.50 | 6.14 |
| 3.60 | 5.41 |
| 3.70 | 3.43 |
| 3.80 | 1.70 |
| 3.90 | 0.69 |
| 4.00 | 0.19 |
| 4.10 | 0.05 |
| 4.20 | 0.16 |
| 4.30 | 0.30 |
| 4.40 | 0.27 |
| 4.50 | −0.06 |
| 4.60 | −0.68 |
| 4.70 | −1.44 |
| 4.80 | −2.13 |
| 4.90 | −2.58 |
| 5.00 | −2.68 |
| 5.10 | −2.45 |
| 5.20 | −2.01 |
| 5.30 | −1.47 |
| 5.40 | −0.92 |
| 5.50 | −0.53 |
| 5.60 | −0.31 |
| 5.70 | −0.17 |
| 5.80 | −0.19 |
| 5.90 | −0.44 |
| 6.00 | −0.64 |
| 6.10 | −0.41 |
| 6.20 | 0.28 |
| 6.30 | 1.14 |
| 6.40 | 1.76 |
| 6.50 | 1.98 |
| 6.60 | 1.91 |
| 6.70 | 1.75 |
| 6.80 | 1.55 |
| 6.90 | 1.24 |
| 7.00 | 0.77 |
| 7.10 | 0.21 |
| 7.20 | −0.31 |
| 7.30 | −0.69 |
| 7.40 | −0.92 |
| 7.50 | −1.07 |
| 7.60 | −1.23 |
| 7.70 | −1.42 |
| 7.80 | −1.63 |
| 7.90 | −1.85 |
| 8.00 | −2.03 |

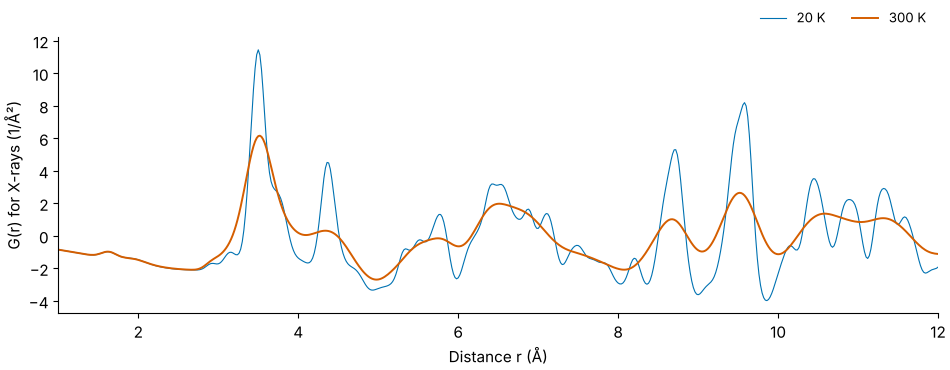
The reduced pair distribution function of S5 at 20 and 300 K, weighted for X-rays. The peaks' widths come from harmonic vibration alone, with no instrument's blur.

#### Kinetic energies and isotopes

An atom's kinetic energy K is half of its share of every mode's energy, and its mean force constant is its mass times its mean square angular frequency. K exceeds the classical 3kT/2 by an amount that, when hot, goes as the force constant over the mass, so among one element's sites the stiffest draws the heavy isotopes most. Modes too soft to count elsewhere are given their classical energy here. For a nominal isotope one unit heavier than the element's mean mass m, whether or not it has one, ln β = (K/kT − 3/2)/(m + 1), to first order in the mass. For the first site below at 300 K that is (92.687/25.852 − 1.5)/(1.01 + 1) = 1038.48×10⁻³. Between two phases at equilibrium the difference of their 1000 ln β is the vibrational part of the fractionation, per thousand. In the heaviest elements the nucleus's size matters more.

| Element | Atoms | Nearest neighbour (Å) | K at 20 K (meV) | K at 300 K | K at 600 K | Force constant (N/m) | 1000 ln β at 300 K | At 600 K |
| --- | --- | --- | --- | --- | --- | --- | --- | --- |
| H | 1 | 2.018 | 90.480 | 92.687 | 110.614 | 58 | 1038.48 | 318.41 |
| H | 1 | 1.941 | 91.391 | 94.364 | 112.589 | 63 | 1070.79 | 337.43 |
| H | 1 | 1.894 | 90.813 | 93.750 | 112.006 | 61 | 1058.98 | 331.82 |
| H | 1 | 1.982 | 92.239 | 94.349 | 111.850 | 60 | 1070.50 | 330.32 |
| H | 1 | 1.643 | 104.543 | 109.166 | 126.914 | 99 | 1355.94 | 475.41 |
| H | 1 | 1.876 | 88.558 | 92.224 | 111.215 | 60 | 1029.57 | 324.20 |
| H | 1 | 1.995 | 91.631 | 93.774 | 111.426 | 60 | 1059.43 | 326.23 |
| H | 1 | 1.620 | 102.456 | 107.190 | 125.958 | 99 | 1317.88 | 466.21 |
| H | 1 | 1.868 | 90.211 | 93.854 | 112.497 | 63 | 1060.97 | 336.55 |
| H | 1 | 1.878 | 84.726 | 88.774 | 108.716 | 55 | 963.12 | 300.13 |
| H | 1 | 1.625 | 100.950 | 105.885 | 124.764 | 96 | 1292.74 | 454.70 |
| H | 1 | 1.972 | 95.512 | 97.399 | 114.051 | 65 | 1129.26 | 351.52 |
| H | 1 | 1.904 | 89.010 | 92.172 | 110.900 | 59 | 1028.56 | 321.16 |
| H | 1 | 1.621 | 102.114 | 106.884 | 125.712 | 98 | 1311.97 | 463.83 |
| H | 1 | 1.968 | 93.608 | 95.734 | 112.907 | 63 | 1097.18 | 340.50 |
| H | 1 | 1.878 | 84.950 | 89.022 | 108.913 | 56 | 967.89 | 302.03 |
| H | 1 | 1.639 | 96.458 | 101.623 | 121.365 | 88 | 1210.64 | 421.96 |
| H | 1 | 1.978 | 94.333 | 96.298 | 113.247 | 63 | 1108.05 | 343.77 |
| H | 1 | 1.857 | 70.019 | 76.546 | 100.473 | 40 | 727.56 | 220.73 |
| H | 1 | 1.643 | 104.633 | 109.228 | 126.966 | 99 | 1357.13 | 475.91 |
| H | 1 | 1.938 | 92.645 | 95.630 | 113.614 | 65 | 1095.18 | 347.31 |
| H | 1 | 1.936 | 91.479 | 94.545 | 112.805 | 63 | 1074.29 | 339.51 |
| H | 1 | 1.644 | 102.352 | 107.729 | 126.148 | 98 | 1328.26 | 468.03 |
| H | 1 | 1.942 | 92.019 | 95.021 | 113.147 | 64 | 1083.46 | 342.81 |
| H | 1 | 1.950 | 90.991 | 93.935 | 112.211 | 62 | 1062.53 | 333.79 |
| H | 1 | 1.660 | 96.579 | 103.195 | 122.670 | 90 | 1240.91 | 434.53 |
| H | 1 | 1.954 | 90.549 | 93.518 | 111.916 | 61 | 1054.50 | 330.95 |
| Mg | 1 | 1.876 | 23.002 | 44.487 | 80.662 | 125 | 8.73 | 2.37 |
| Mg | 1 | 1.888 | 23.046 | 44.503 | 80.670 | 125 | 8.75 | 2.38 |
| Mg | 1 | 1.868 | 23.353 | 44.731 | 80.808 | 131 | 9.10 | 2.49 |
| Mg | 1 | 1.878 | 23.142 | 44.620 | 80.747 | 128 | 8.93 | 2.44 |
| Mg | 1 | 1.904 | 22.854 | 44.426 | 80.619 | 123 | 8.63 | 2.34 |
| Mg | 1 | 1.907 | 22.743 | 44.379 | 80.591 | 121 | 8.56 | 2.32 |
| Mg | 1 | 1.938 | 21.365 | 43.779 | 80.263 | 108 | 7.65 | 2.07 |
| Mg | 1 | 1.857 | 19.659 | 43.230 | 79.988 | 98 | 6.81 | 1.86 |
| Mg | 1 | 1.936 | 21.257 | 43.749 | 80.247 | 108 | 7.60 | 2.06 |
| K | 1 | 2.646 | 10.473 | 39.895 | 78.126 | 36 | 1.08 | 0.27 |
| Rb | 1 | 2.827 | 5.663 | 39.087 | 77.713 | 21 | 0.14 | 0.04 |
| Rb | 1 | 2.754 | 6.347 | 39.175 | 77.758 | 28 | 0.18 | 0.05 |
| Rb | 1 | 2.735 | 7.586 | 39.361 | 77.852 | 40 | 0.26 | 0.07 |
| Rb | 1 | 2.765 | 7.675 | 39.361 | 77.852 | 40 | 0.26 | 0.07 |
| Au | 1 | 1.621 | 5.668 | 39.542 | 78.046 | 181 | 0.15 | 0.05 |
| Au | 1 | 1.620 | 5.682 | 39.545 | 78.047 | 182 | 0.15 | 0.05 |
| Au | 1 | 1.639 | 5.473 | 39.427 | 77.963 | 149 | 0.13 | 0.04 |
| Au | 1 | 1.625 | 5.371 | 39.498 | 78.017 | 170 | 0.14 | 0.05 |

### Limits

As a test, six supercells were drawn from the harmonic phonons' own distribution of displacements, with zero-point motion. This is the rms force that the harmonic constants miss in them, as a share of the whole, at the first of 100, 300 and 600 K where it passes 40%. The test's supercell is smaller than the phonons', and has harmonic constants of its own. A large share need not shift an element's mean frequency much.

| T (K) | All atoms of S5 | H | Mg | K | Rb | Au |
| --- | --- | --- | --- | --- | --- | --- |
| 100 | 39% | 37% | 42% | 40% | 35% | 43% |
| 300 | 45% | 44% | 46% | 41% | 49% | 45% |

The motion is harmonic, so the peaks are symmetric. These values have no error bar of their own. In S5 45% of the rms force at 300 K isn't harmonic, so its values at that temperature and above are rough. For Au in S5 43% of the rms force isn't harmonic at 100 K, so that element's motion is rough from there. No separate long-range electric term is added to the phonons, so the splitting of longitudinal from transverse optical modes is missing at Γ and rough near it. The Rb–H shell has no clear end, as the next distance after 3.401 Å is 3.594 Å. No G(r) is given for neutrons, since the mean scattering length that divides it is near zero or isn't tabulated. Hydrogen's ln β is rough, since it is first order in a mass that doubles.

## Optical properties of KRb4Mg9Au4H27 in polymorph S5

It is one ordered structure, in space group P1.

#### Set-up

The cell has 45 atoms, and these vectors in Å, which fix the axes x, y and z and all fractional coordinates: a₁ = (8.7574, 0.0043, 0.0021); a₂ = (-0.1623, 9.4233, 0.0048); a₃ = (-4.3772, -2.8205, 8.0830). The ground state is that of r²SCAN+rVV10 in VASP, at 600 eV on a 2×2×2 mesh, with 166 valence electrons.

```
       N       E                     dE             d eps       ncg     rms          rms(c)
DAV:   1     0.210442825902E+04    0.21044E+04   -0.78456E+04  2224   0.143E+03
DAV:   2     0.712658002788E+02   -0.20332E+04   -0.18599E+04  2728   0.530E+02
DAV:   3    -0.421569373105E+03   -0.49284E+03   -0.47131E+03  3656   0.335E+02
DAV:   4    -0.480314372752E+03   -0.58745E+02   -0.57968E+02  3584   0.159E+02
DAV:   5    -0.485852226769E+03   -0.55379E+01   -0.55257E+01  3584   0.411E+01
DAV:   6    -0.487021775908E+03   -0.11695E+01   -0.11689E+01  3768   0.130E+01    0.190E+02
DAV:   7    -0.419565612889E+03    0.67456E+02   -0.18475E+01  3264   0.358E+01    0.934E+01
DAV:   8    -0.415906095003E+03    0.36595E+01   -0.48765E+00  3968   0.122E+01    0.260E+01
DAV:   9    -0.414766237621E+03    0.11399E+01   -0.97161E-01  3920   0.582E+00    0.220E+01
DAV:  10    -0.409769233101E+03    0.49970E+01   -0.86316E+00  3776   0.245E+01    0.155E+01
DAV:  11    -0.409193717637E+03    0.57552E+00   -0.42129E+00  3616   0.932E+00    0.153E+01
DAV:  12    -0.408628398963E+03    0.56532E+00   -0.16807E+00  3584   0.137E+01    0.365E+00
DAV:  13    -0.408459430521E+03    0.16897E+00   -0.56602E-01  3320   0.530E+00    0.153E+00
DAV:  14    -0.408495341427E+03   -0.35911E-01   -0.21942E-01  3776   0.213E+00    0.201E+00
DAV:  15    -0.408485413422E+03    0.99280E-02   -0.24643E-02  3648   0.141E+00    0.185E+00
DAV:  16    -0.408491928589E+03   -0.65152E-02   -0.37874E-02  3488   0.131E+00    0.164E+00
DAV:  17    -0.408491518025E+03    0.41056E-03   -0.12991E-02  3752   0.836E-01    0.790E-01
DAV:  18    -0.408489253615E+03    0.22644E-02   -0.39273E-03  3864   0.422E-01    0.561E-01
DAV:  19    -0.408489449891E+03   -0.19628E-03   -0.20710E-03  3456   0.410E-01    0.290E-01
DAV:  20    -0.408489541251E+03   -0.91360E-04   -0.69124E-04  3600   0.130E-01    0.241E-01
DAV:  21    -0.408489381925E+03    0.15933E-03   -0.30146E-04  3376   0.171E-01    0.142E-01
DAV:  22    -0.408489275911E+03    0.10601E-03   -0.47639E-04  3416   0.191E-01    0.714E-02
DAV:  23    -0.408489281581E+03   -0.56702E-05   -0.92316E-05  2632   0.495E-02
   1 F= -.40848928E+03 E0= -.40848928E+03  d E =-.520728E-18
```

Its density was then held while many empty bands were found on other meshes. ε₂ is the sum of the squared dipoles of all the vertical transitions at each energy, broadened by Gaussians of 0.1 eV, since tetrahedra need too much memory in so large a cell. This treats electrons and holes as independent, so it has no excitons, no local fields and no transitions that need a phonon. These are the optical run's main settings.

```
ENCUT = 600
NBANDS = 276
ISMEAR = 0
SIGMA = 0.1
METAGGA = R2SCAN
LUSE_VDW = True
BPARAM = 11.95
CPARAM = 0.0093
ICHARG = 11
LOPTICS = True
OMEGAMAX = 120
NEDOS = 12001
CSHIFT = 1e-06
```

#### Convergence

Both meshes are moved off Γ by half a step, along each axis that has more than one point. A point that lies right on a light band's edge gives that edge too much weight. Here the edge isn't at Γ, so the mesh whose least direct gap is nearer the true one may overshoot, and the other fall short.

On the 4×4×4 mesh VASP's real part begins with the static tensor:

```
  frequency dependent      REAL DIELECTRIC FUNCTION (independent particle, no local field effects) density-density
     E(ev)        X           Y           Z
    0.000000    3.993333    3.613576    3.548752
```

On the 6×5×5 mesh VASP's real part begins with the static tensor:

```
  frequency dependent      REAL DIELECTRIC FUNCTION (independent particle, no local field effects) density-density
     E(ev)        X           Y           Z
    0.000000    3.992773    3.613643    3.548748
```

| Mesh | Distinct points | Bands | Complete to (eV) | Least direct gap (eV) | ε₁(0) along x | Along y | Along z | Mean |
| --- | --- | --- | --- | --- | --- | --- | --- | --- |
| 4×4×4 | 32 | 288 | 23.8 | 2.514 | 3.993 | 3.613 | 3.548 | 3.718 |
| 6×5×5 | 75 | 288 | 23.75 | 2.513 | 3.992 | 3.613 | 3.548 | 3.718 |

A run is complete up to its top band's lowest level, measured from the valence top. VASP rounds the number of bands up to suit its processors, so two meshes can have unlike numbers. The finer mesh is the one used from here on. As a check, the static limit was also summed directly from the dipoles at the mesh's points, as ε = 1 + (8π e²/V) Σ w r²/ΔE, where r² is the squared dipole as a mean over x, y and z, with e² = 14.400 eV Å, V = 667.25 Å³ and w each point's weight with its spins. That gives 3.718, against 3.718 from VASP. Up to 21 eV, where both runs are complete, this sum is 3.626 on the coarser mesh and 3.626 on the finer. The table shows how this sum and the oscillator strengths build up with the transitions' energy.

| Up to (eV) | ε₁(0) so far | Electrons' worth of strength |
| --- | --- | --- |
| 3 | 1.071 | 0.25 |
| 4 | 1.275 | 1.49 |
| 5 | 1.635 | 5.10 |
| 6 | 2.046 | 11.22 |
| 7 | 2.556 | 21.59 |
| 8 | 2.862 | 29.85 |
| 9 | 3.048 | 36.28 |
| 10 | 3.173 | 41.74 |
| 12 | 3.330 | 50.76 |
| 14 | 3.416 | 57.71 |
| 16 | 3.480 | 64.68 |
| 18 | 3.540 | 73.08 |
| 20 | 3.598 | 83.35 |
| 22 | 3.648 | 93.98 |
| 24 | 3.681 | 102.19 |
| 26 | 3.700 | 107.93 |
| 28 | 3.709 | 111.09 |
| 30 | 3.712 | 112.47 |
| all | 3.718 | 118.52 |

A complete set of bands would give about the cell's 166 electrons, so 47 are missing, all in transitions above 23.75 eV. One electron's strength at the energy ΔE adds (4π e² ħ²/mV)/ΔE² = 2.07 eV²/ΔE² to the static permittivity. So the permittivity here is too low, by at most 47 × 2.07/23.75² = 0.17, and by less as far as those transitions lie higher.

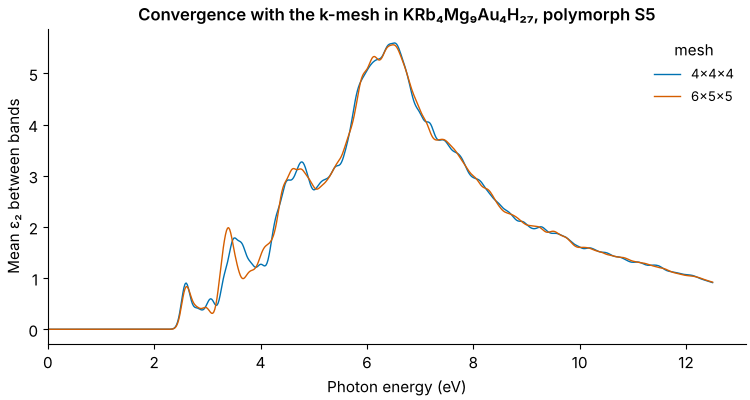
The mean ε₂ of transitions between bands on each k-mesh, as calculated, with no shift and no further smoothing.

#### The gap

The band edges were sought on the finer mesh and in a further run at the held density, at Γ and at the band edges' own points. These are VASP's levels in eV round the gap, where the edges and the least direct gap lie.

```
 k-point    64 :      -0.4167    0.1000    0.5000
  band No.  band energies     occupation
     82      -0.4341      2.00000
     83       0.7830      2.00000
     84       3.4691      0.00000
     85       3.5650      0.00000
 k-point     3 :       0.0000    0.0000    0.3333
  band No.  band energies     occupation
     82      -0.4519      2.00000
     83       0.2799      2.00000
     84       2.8788      0.00000
     85       3.4292      0.00000
 k-point     1 :      -0.2500    0.5000    0.1000
  band No.  band energies     occupation
     82      -0.4970      2.00000
     83       0.5374      2.00000
     84       3.0501      0.00000
     85       3.1913      0.00000
```

So r²SCAN+rVV10 has the valence top at (-0.417, 0.1, 0.5) and the conduction bottom at (0, 0, 0.333), and its gap is 2.8788 − 0.7830 = 2.096 eV. The least direct gap is 2.513 eV, at (-0.25, 0.5, 0.1).

A semilocal functional tends to make gaps too narrow, so the levels were calculated again in the hybrid HSE06. A gap needs fewer k-points than a spectrum does. It was run at 500 eV on a 2×2×2 mesh, with the band edges' own points added at no weight where the mesh lacks them. r²SCAN was run first with the same settings and no rVV10, to give the starting orbitals and a gap to compare with.

```
 k-point     6 :       0.5000    0.0000    0.5000
  band No.  band energies     occupation
     82      -0.4249      2.00000
     83       0.8391      2.00000
     84       3.5227      0.00000
     85       3.6590      0.00000
 k-point     5 :       0.0000    0.0000    0.5000
  band No.  band energies     occupation
     82      -0.4826      2.00000
     83       0.3090      2.00000
     84       2.9587      0.00000
     85       3.5556      0.00000
 k-point     9 :      -0.3333    0.0000    0.3333
  band No.  band energies     occupation
     82      -0.4131      2.00000
     83       0.7121      2.00000
     84       3.3316      0.00000
     85       3.6004      0.00000
```

Its gap is 2.9587 − 0.8391 = 2.120 eV, and its least direct gap among these few points 2.619 eV. The hybrid then took these settings and cycles.

```
ENCUT = 500
NBANDS = 104
GGA = PE
LHFCALC = True
HFSCREEN = 0.20787
PRECFOCK = Fast
```

```
       N       E                     dE             d eps       ncg     rms          rms(c)
DAV:   1    -0.148881967452E+03   -0.14888E+03   -0.31448E+00  3048   0.165E+01    0.892E+00
DAV:   2    -0.148928836743E+03   -0.46869E-01   -0.31674E-01  3560   0.232E+00    0.111E+01
DAV:   3    -0.148926249463E+03    0.25873E-02   -0.21831E-02  3592   0.993E-01    0.775E+00
DAV:   4    -0.148922893921E+03    0.33555E-02   -0.98526E-03  3448   0.616E-01    0.567E+00
DAV:   5    -0.148921759951E+03    0.11340E-02   -0.26826E-03  2416   0.327E-01    0.415E+00
DAV:   6    -0.148921295890E+03    0.46406E-03   -0.18385E-03  1760   0.261E-01    0.310E+00
DAV:   7    -0.148921075516E+03    0.22037E-03   -0.63328E-04  1432   0.243E-01
   1 F= -.14892108E+03 E0= -.14892108E+03  d E =-.117890E-22
```

These are its levels at every point that was run.

```
 k-point     1 :       0.0000    0.0000    0.0000
  band No.  band energies     occupation
     82      -0.7118      2.00000
     83      -0.1006      2.00000
     84       3.1513      0.00000
     85       3.5246      0.00000
 k-point     2 :       0.5000    0.0000    0.0000
  band No.  band energies     occupation
     82      -0.8209      2.00000
     83       0.4443      2.00000
     84       3.6646      0.00000
     85       3.8466      0.00000
 k-point     3 :       0.0000    0.5000    0.0000
  band No.  band energies     occupation
     82      -0.8977      2.00000
     83      -0.1136      2.00000
     84       3.1078      0.00000
     85       3.2074      0.00000
 k-point     4 :       0.5000    0.5000    0.0000
  band No.  band energies     occupation
     82      -0.8580      2.00000
     83       0.4191      2.00000
     84       3.6491      0.00000
     85       3.7640      0.00000
 k-point     5 :       0.0000    0.0000    0.5000
  band No.  band energies     occupation
     82      -0.8675      2.00000
     83      -0.0989      2.00000
     84       3.0981      0.00000
     85       3.6999      0.00000
 k-point     6 :       0.5000    0.0000    0.5000
  band No.  band energies     occupation
     82      -0.8216      2.00000
     83       0.4568      2.00000
     84       3.6509      0.00000
     85       3.8342      0.00000
 k-point     7 :       0.0000    0.5000    0.5000
  band No.  band energies     occupation
     82      -0.9481      2.00000
     83      -0.1030      2.00000
     84       3.1310      0.00000
     85       3.8612      0.00000
 k-point     8 :       0.5000    0.5000    0.5000
  band No.  band energies     occupation
     82      -0.8550      2.00000
     83       0.4256      2.00000
     84       3.6796      0.00000
     85       3.7283      0.00000
 k-point     9 :      -0.3333    0.0000    0.3333
  band No.  band energies     occupation
     82      -0.8091      2.00000
     83       0.3265      2.00000
     84       3.4862      0.00000
     85       3.7494      0.00000
 k-point    10 :       0.0000    0.0000    0.3333
  band No.  band energies     occupation
     82      -0.8206      2.00000
     83      -0.0996      2.00000
     84       3.1065      0.00000
     85       3.6493      0.00000
```

The valence top lies at (0.5, 0, 0.5) and the conduction bottom at (0, 0, 0.5), so the gap is 3.0981 − 0.4568 = 2.641 eV. Among these points the least direct gap is 3.160 eV, at (-0.333, 0, 0.333). At the same settings the hybrid thus changes the gap by +0.522 eV. Those settings, with no rVV10, a lower cutoff and fewer points, take the gap from r²SCAN+rVV10's 2.096 to 2.120 eV, which no error bar here covers. Against the gap of the spectrum's own bands, HSE06's lies 2.6413 − 2.0958 = 0.5455 eV higher. Moving all their empty levels up by that puts their least direct gap at 2.513 + 0.546 = 3.06 eV.

For an error bar both were run again on a 2×1×1 mesh. First r²SCAN, then HSE06:

```
 k-point     2 :       0.5000    0.0000    0.0000
  band No.  band energies     occupation
     82      -0.4262      2.00000
     83       0.8405      2.00000
     84       3.5384      0.00000
     85       3.6733      0.00000
 k-point     4 :       0.0000    0.0000    0.3333
  band No.  band energies     occupation
     82      -0.4408      2.00000
     83       0.3212      2.00000
     84       2.9678      0.00000
     85       3.5064      0.00000
```

```
 k-point     2 :       0.5000    0.0000    0.0000
  band No.  band energies     occupation
     82      -0.8340      2.00000
     83       0.4484      2.00000
     84       3.6733      0.00000
     85       3.8518      0.00000
 k-point     4 :       0.0000    0.0000    0.3333
  band No.  band energies     occupation
     82      -0.8309      2.00000
     83      -0.0933      2.00000
     84       3.1096      0.00000
     85       3.6543      0.00000
```

Here the gaps are 2.9678 − 0.8405 = 2.127 eV and 3.1096 − 0.4484 = 2.661 eV, so the hybrid's change is +0.534 eV. HSE06's gaps on the two meshes differ by |2.6413 − 2.6612| = 0.0199 eV.

Heavy atoms' orbitals make up part of the band edges, so r²SCAN was also run with spinors and spin–orbit coupling, self-consistently on a 2×2×2 mesh with the band edges' own points added. These are the edges without the coupling, and then with it, where each level holds one electron.

```
 k-point     6 :       0.5000    0.0000    0.5000
  band No.  band energies     occupation
     82      -0.7245      2.00000
     83       0.5399      2.00000
     84       3.2221      0.00000
     85       3.3586      0.00000
 k-point     5 :       0.0000    0.0000    0.5000
  band No.  band energies     occupation
     82      -0.7820      2.00000
     83       0.0091      2.00000
     84       2.6586      0.00000
     85       3.2551      0.00000
```

```
 k-point     6 :       0.5000    0.0000    0.5000
  band No.  band energies     occupation
    163      -0.7057      1.00000
    164      -0.7057      1.00000
    165       0.5732      1.00000
    166       0.5732      1.00000
    167       3.1617      0.00000
    168       3.1617      0.00000
    169       3.3650      0.00000
    170       3.3650      0.00000
 k-point    10 :       0.0000    0.0000    0.3333
  band No.  band energies     occupation
    163      -0.7161      1.00000
    164      -0.7127      1.00000
    165       0.0429      1.00000
    166       0.0439      1.00000
    167       2.6430      0.00000
    168       2.6535      0.00000
    169       3.1828      0.00000
    170       3.1956      0.00000
```

The gap goes from 2.6586 − 0.5399 = 2.119 eV to 2.6430 − 0.5732 = 2.070 eV, a change of -0.049 eV. Added to HSE06's gap, that gives 2.59 eV. The spectrum below leaves the coupling out.

#### Which transitions are allowed

A transition's oscillator strength along an axis is f = ΔE |r|² / (ħ²/2m), with r the dipole between its two states, read from VASP's file WAVEDER. It is added up over degenerate levels, for one spin. ħ²/2m is 3.810 eV Å². Here and below, physical constants are CODATA's. V1 is the highest filled band and C1 the lowest empty one. Here a transition counts as allowed if f reaches 0.05 along some axis, as forbidden if it stays under 0.001, and as weak in between. These are the lowest at the points of the further run, among those from at most the 11 highest filled bands to at most the 7 lowest empty ones, with r²SCAN+rVV10's own energies.

At (-0.25, 0.5, 0.1):

| ΔE (eV) | From | To | r² along x, y, z (Å²) | f along x | f along y | f along z | Kind |
| --- | --- | --- | --- | --- | --- | --- | --- |
| 2.513 | V1 (Au d 50% and H s 22%) | C1 (Au p 39%, Rb s 14% and K s 12%) | 0.0274, 0.0600, 0.0111 | 0.0181 | 0.0395 | 0.0073 | weak |
| 2.654 | V1 (Au d 50% and H s 22%) | C2 (Au p 42%, Rb s 18% and Rb d 10%) | 0.0394, 0.0020, 0.0865 | 0.0275 | 0.0014 | 0.0602 | allowed |
| 3.446 | V1 (Au d 50% and H s 22%) | C3 (Mg s 26% and Au p 17%) | 1.0478, 0.0453, 0.0749 | 0.9477 | 0.0410 | 0.0678 | allowed |
| 3.547 | V2 (H s 59% and Au d 20%) | C1 (Au p 39%, Rb s 14% and K s 12%) | 0.0530, 0.0537, 0.0313 | 0.0493 | 0.0500 | 0.0291 | weak |
| 3.659 | V1 (Au d 50% and H s 22%) | C4 (Au p 31%, Rb d 21% and Au d 13%) | 0.0880, 0.0060, 0.0358 | 0.0846 | 0.0057 | 0.0344 | allowed |
| 3.688 | V2 (H s 59% and Au d 20%) | C2 (Au p 42%, Rb s 18% and Rb d 10%) | 0.0242, 0.0001, 0.0007 | 0.0234 | 0.0001 | 0.0007 | weak |
| 3.809 | V3 (H s 64% and Au d 18%) | C1 (Au p 39%, Rb s 14% and K s 12%) | 0.0371, 0.0090, 0.0103 | 0.0371 | 0.0090 | 0.0103 | weak |
| 3.920 | V1 (Au d 50% and H s 22%) | C5 (Rb d 14%, Au d 14%, Au p 13%, H s 12% and Mg p 10%) | 0.0343, 0.0062, 0.0118 | 0.0353 | 0.0063 | 0.0121 | weak |
| 3.948 | V4 (H s 72% and Au d 12%) | C1 (Au p 39%, Rb s 14% and K s 12%) | 0.0763, 0.0358, 0.0277 | 0.0791 | 0.0371 | 0.0287 | allowed |
| 3.950 | V3 (H s 64% and Au d 18%) | C2 (Au p 42%, Rb s 18% and Rb d 10%) | 0.1789, 0.0051, 0.0085 | 0.1855 | 0.0053 | 0.0088 | allowed |
| 4.001 | V5 (H s 70% and Au d 12%) | C1 (Au p 39%, Rb s 14% and K s 12%) | 0.0172, 0.0289, 0.0251 | 0.0180 | 0.0303 | 0.0264 | weak |
| 4.010 | V1 (Au d 50% and H s 22%) | C6 (Mg s 25% and Au p 14%) | 0.2423, 0.0004, 0.0072 | 0.2550 | 0.0004 | 0.0076 | allowed |

At (-0.333, 0, 0.333):

| ΔE (eV) | From | To | r² along x, y, z (Å²) | f along x | f along y | f along z | Kind |
| --- | --- | --- | --- | --- | --- | --- | --- |
| 2.560 | V1 (Au d 52% and H s 22%) | C1 (Au p 38% and Rb s 14%) | 0.2572, 0.0397, 0.0050 | 0.1729 | 0.0267 | 0.0034 | allowed |
| 2.848 | V1 (Au d 52% and H s 22%) | C2 (Au p 40%, Rb s 12% and Rb d 12%) | 0.0116, 0.1535, 0.0011 | 0.0087 | 0.1147 | 0.0008 | allowed |
| 3.098 | V1 (Au d 52% and H s 22%) | C3 (Au p 29%, Mg s 16% and Rb d 10%) | 0.2521, 0.0712, 0.0046 | 0.2050 | 0.0579 | 0.0037 | allowed |
| 3.390 | V1 (Au d 52% and H s 22%) | C4 (Mg s 17%, Au d 16% and Rb d 15%) | 0.0156, 0.0249, 0.0194 | 0.0138 | 0.0221 | 0.0172 | weak |
| 3.489 | V1 (Au d 52% and H s 22%) | C5 (Au p 31% and Mg s 11%) | 1.2743, 0.0144, 0.0371 | 1.1668 | 0.0132 | 0.0339 | allowed |
| 3.676 | V2 (H s 58% and Au d 22%) | C1 (Au p 38% and Rb s 14%) | 0.0099, 0.0613, 0.0912 | 0.0096 | 0.0591 | 0.0880 | allowed |
| 3.711 | V1 (Au d 52% and H s 22%) | C6 (Au p 14%, Mg s 12%, Rb d 11% and Au d 11%) | 0.3123, 0.0078, 0.0048 | 0.3042 | 0.0076 | 0.0047 | allowed |
| 3.886 | V1 (Au d 52% and H s 22%) | C7 (Au p 24%, Rb d 19% and Au d 10%) | 0.3530, 0.0123, 0.0126 | 0.3600 | 0.0126 | 0.0129 | allowed |
| 3.964 | V2 (H s 58% and Au d 22%) | C2 (Au p 40%, Rb s 12% and Rb d 12%) | 0.0078, 0.0260, 0.0347 | 0.0081 | 0.0271 | 0.0361 | weak |
| 3.997 | V3 (H s 74%) | C1 (Au p 38% and Rb s 14%) | 0.1059, 0.0125, 0.0015 | 0.1111 | 0.0131 | 0.0016 | allowed |
| 4.180 | V4 (H s 53% and Au d 26%) | C1 (Au p 38% and Rb s 14%) | 0.2012, 0.0654, 0.0154 | 0.2207 | 0.0717 | 0.0169 | allowed |
| 4.214 | V2 (H s 58% and Au d 22%) | C3 (Au p 29%, Mg s 16% and Rb d 10%) | 0.0164, 0.0852, 0.1220 | 0.0181 | 0.0942 | 0.1349 | allowed |

At (0, 0, 0.333):

| ΔE (eV) | From | To | r² along x, y, z (Å²) | f along x | f along y | f along z | Kind |
| --- | --- | --- | --- | --- | --- | --- | --- |
| 2.599 | V1 (Au d 47%, H s 23% and Au p 10%) | C1 (Au p 44% and Rb s 22%) | 0.0072, 0.0900, 0.0858 | 0.0049 | 0.0614 | 0.0585 | allowed |
| 3.149 | V1 (Au d 47%, H s 23% and Au p 10%) | C2 (Au p 39% and Rb s 14%) | 0.0012, 0.1419, 0.0169 | 0.0010 | 0.1173 | 0.0139 | allowed |
| 3.331 | V2 (H s 51%, Au d 25% and Au s 11%) | C1 (Au p 44% and Rb s 22%) | 0.4724, 0.0002, 0.0002 | 0.4129 | 0.0001 | 0.0002 | allowed |
| 3.776 | V3 (H s 61% and Au d 20%) | C1 (Au p 44% and Rb s 22%) | 0.0510, 0.1193, 0.0779 | 0.0505 | 0.1182 | 0.0772 | allowed |
| 3.830 | V4 (H s 52% and Au d 27%) | C1 (Au p 44% and Rb s 22%) | 0.2577, 0.0061, 0.0066 | 0.2590 | 0.0061 | 0.0066 | allowed |
| 3.859 | V1 (Au d 47%, H s 23% and Au p 10%) | C3 (Au p 27%, Mg s 15%, Rb d 15%, H s 13% and Au d 13%) | 0.0968, 0.0003, 0.0072 | 0.0980 | 0.0003 | 0.0073 | allowed |
| 3.881 | V2 (H s 51%, Au d 25% and Au s 11%) | C2 (Au p 39% and Rb s 14%) | 0.0062, 0.0028, 0.0010 | 0.0063 | 0.0028 | 0.0011 | weak |
| 3.899 | V5 (H s 74%) | C1 (Au p 44% and Rb s 22%) | 0.0070, 0.0305, 0.0035 | 0.0071 | 0.0312 | 0.0036 | weak |
| 3.925 | V6 (H s 54% and Au d 25%) | C1 (Au p 44% and Rb s 22%) | 0.0739, 0.0148, 0.0067 | 0.0761 | 0.0153 | 0.0069 | allowed |
| 3.976 | V7 (H s 56% and Au d 23%) | C1 (Au p 44% and Rb s 22%) | 0.0731, 0.0052, 0.0047 | 0.0763 | 0.0054 | 0.0049 | allowed |
| 3.982 | V1 (Au d 47%, H s 23% and Au p 10%) | C4 (Au d 19%, Rb d 16% and H s 10%) | 0.0047, 0.0202, 0.0011 | 0.0049 | 0.0212 | 0.0012 | weak |
| 4.068 | V8 (H s 49% and Au d 30%) | C1 (Au p 44% and Rb s 22%) | 0.1865, 0.0377, 0.0013 | 0.1991 | 0.0403 | 0.0014 | allowed |

At Γ:

| ΔE (eV) | From | To | r² along x, y, z (Å²) | f along x | f along y | f along z | Kind |
| --- | --- | --- | --- | --- | --- | --- | --- |
| 2.624 | V1 (Au d 47%, H s 24% and Au p 10%) | C1 (Au p 45% and Rb s 20%) | 0.0000, 0.0072, 0.0001 | 0.0000 | 0.0049 | 0.0001 | weak |
| 3.022 | V1 (Au d 47%, H s 24% and Au p 10%) | C2 (Au p 38% and Rb s 21%) | 0.0001, 0.1799, 0.0117 | 0.0001 | 0.1427 | 0.0092 | allowed |
| 3.253 | V2 (H s 47%, Au d 29% and Au s 14%) | C1 (Au p 45% and Rb s 20%) | 0.3182, 0.0012, 0.0007 | 0.2717 | 0.0010 | 0.0006 | allowed |
| 3.607 | V1 (Au d 47%, H s 24% and Au p 10%) | C3 (Au d 20%, Mg s 14%, K s 13% and Rb d 11%) | 0.0000, 0.0005, 0.0032 | 0.0000 | 0.0005 | 0.0030 | weak |
| 3.651 | V2 (H s 47%, Au d 29% and Au s 14%) | C2 (Au p 38% and Rb s 21%) | 0.0762, 0.0041, 0.0017 | 0.0731 | 0.0039 | 0.0016 | allowed |
| 3.817 | V3 (H s 65% and Au d 17%) | C1 (Au p 45% and Rb s 20%) | 0.0268, 0.1763, 0.1037 | 0.0269 | 0.1766 | 0.1039 | allowed |
| 3.865 | V1 (Au d 47%, H s 24% and Au p 10%) | C4 (Au p 29%, Rb d 17%, Mg s 16% and Au d 13%) | 0.1141, 0.0073, 0.0169 | 0.1158 | 0.0074 | 0.0171 | allowed |
| 3.871 | V4 (H s 76%) | C1 (Au p 45% and Rb s 20%) | 0.0574, 0.0007, 0.0048 | 0.0584 | 0.0007 | 0.0048 | allowed |
| 3.909 | V5 (H s 48% and Au d 29%) | C1 (Au p 45% and Rb s 20%) | 0.3938, 0.0007, 0.0008 | 0.4041 | 0.0007 | 0.0008 | allowed |
| 4.034 | V6 (H s 69% and Au d 11%) | C1 (Au p 45% and Rb s 20%) | 0.0233, 0.0115, 0.0000 | 0.0247 | 0.0122 | 0.0000 | weak |
| 4.060 | V1 (Au d 47%, H s 24% and Au p 10%) | C5 (Rb d 23% and Au p 23%) | 0.0004, 0.0123, 0.0046 | 0.0004 | 0.0131 | 0.0049 | weak |
| 4.120 | V7 (H s 44% and Au d 34%) | C1 (Au p 45% and Rb s 20%) | 0.0203, 0.0339, 0.0160 | 0.0219 | 0.0366 | 0.0173 | weak |

The lowest transition, at (-0.25, 0.5, 0.1), goes from Au d 50% and H s 22% to Au p 39%, Rb s 14% and K s 12%. It is weak, with f = 0.040 along y. The lowest allowed one at the points listed lies 0.047 eV higher, at (-0.333, 0, 0.333).

#### The spectrum

These are rows of VASP's imaginary part, every 0.1 eV and then every 0.5, on the 6×5×5 mesh, from just under the gap, before any shift.

```
  frequency dependent IMAGINARY DIELECTRIC FUNCTION (independent particle, no local field effects) density-density
     E(ev)      X         Y         Z
    2.300000    0.001362    0.000324    0.000152
    2.400000    0.079409    0.016886    0.010193
    2.500000    0.823850    0.173329    0.124201
    2.600000    1.855131    0.375654    0.269018
    2.700000    1.392539    0.313163    0.158597
    2.800000    0.801784    0.425587    0.119956
    2.900000    0.605165    0.519248    0.105067
    3.000000    0.621335    0.480482    0.117935
    3.100000    0.575506    0.272790    0.085074
    3.200000    1.937716    0.239421    0.102787
    3.300000    4.372305    0.252414    0.162365
    3.400000    5.555187    0.157673    0.194511
    3.500000    4.227028    0.135003    0.259300
    3.600000    2.875475    0.220218    0.274858
    3.700000    2.226552    0.453254    0.340728
    3.800000    2.332370    0.613714    0.487091
    3.900000    2.476099    0.629173    0.490278
    4.000000    2.791529    0.827349    0.676984
    4.100000    3.165742    0.961959    0.762102
    4.200000    3.103618    1.195719    0.904414
    4.300000    3.185406    1.709414    1.346333
    4.400000    3.619832    2.554285    1.882282
    4.500000    3.379667    3.155408    2.270214
    4.600000    3.238702    3.664364    2.518999
    4.700000    2.935221    3.821943    2.582207
    4.800000    2.594812    3.997813    2.711496
    4.900000    2.509931    3.851171    2.498027
    5.000000    2.536026    3.537259    2.282878
    5.100000    2.702481    3.215914    2.382649
    5.200000    2.853268    3.309843    2.407299
    5.300000    2.781875    3.590214    2.598528
    5.400000    3.023933    3.642365    2.868576
    5.500000    3.155185    3.697200    3.142835
    5.600000    3.076654    3.883664    3.869483
    5.700000    3.047346    4.320385    4.424978
    5.800000    3.039203    4.928144    5.183317
    5.900000    3.152661    5.455932    6.102109
    6.000000    3.332661    5.527789    6.380686
    6.100000    3.611682    5.601805    6.662667
    6.200000    3.805389    5.388199    6.685045
    6.300000    4.457559    5.096951    6.519050
    6.400000    5.016998    5.024560    6.548389
    6.500000    4.997654    5.035802    6.636489
    6.600000    5.053118    4.892631    6.316002
    6.700000    4.946112    4.568543    5.953219
    6.800000    4.607241    4.279904    5.616681
    6.900000    4.404325    4.020318    5.203991
    7.000000    4.236818    3.758862    4.854691
    7.100000    4.146521    3.590927    4.497393
    7.200000    3.920201    3.454128    4.107609
    7.300000    3.708181    3.468122    3.936177
    7.400000    3.760029    3.508314    3.876179
    7.500000    3.766910    3.509263    3.735246
    7.600000    3.649733    3.369287    3.666012
    7.700000    3.392567    3.326062    3.586485
    7.800000    3.057834    3.331481    3.451636
    7.900000    2.731475    3.277091    3.344830
    8.000000    2.531063    3.244910    3.219491
    8.100000    2.432424    3.158324    3.060808
    8.200000    2.387276    3.020972    2.908774
    8.300000    2.375513    2.983449    2.760776
    8.400000    2.266130    2.804585    2.558334
    8.500000    2.158592    2.607301    2.387820
    8.600000    2.071130    2.537378    2.259688
    8.700000    1.961234    2.574624    2.220614
    8.800000    1.855858    2.538947    2.201863
    8.900000    1.805202    2.433762    2.100619
    9.000000    1.728780    2.347459    2.041555
    9.100000    1.782404    2.295018    2.000260
    9.200000    1.916033    2.233763    1.881662
    9.300000    1.882027    2.179992    1.795412
    9.400000    1.782869    2.166485    1.737306
    9.500000    1.842619    2.129710    1.763220
    9.600000    1.758048    2.066140    1.775359
    9.700000    1.671821    2.039122    1.736088
    9.800000    1.575575    1.946550    1.710389
    9.900000    1.485952    1.807817    1.620829
   10.000000    1.487577    1.739264    1.566992
   10.100000    1.480227    1.736250    1.582798
   10.200000    1.477792    1.656122    1.608566
   10.300000    1.451009    1.566023    1.591821
   10.400000    1.411526    1.547596    1.566103
   10.500000    1.399733    1.471164    1.529131
   10.600000    1.414505    1.425081    1.489356
   10.700000    1.388923    1.396016    1.462900
   10.800000    1.362701    1.374374    1.476943
   10.900000    1.314142    1.342325    1.466039
   11.000000    1.273111    1.305607    1.416998
   11.100000    1.237923    1.299500    1.389929
   11.200000    1.216266    1.310808    1.354727
   11.300000    1.191725    1.297183    1.301399
   11.400000    1.160424    1.273026    1.261835
   11.500000    1.184134    1.213661    1.219518
   11.600000    1.183083    1.179033    1.179846
   11.700000    1.120829    1.145930    1.136888
   11.800000    1.082049    1.114026    1.103735
   11.900000    1.063205    1.091454    1.072089
   12.000000    1.043960    1.081944    1.032360
   12.100000    1.038540    1.069093    1.018727
   12.200000    1.012964    1.035329    1.015148
   12.300000    0.985870    1.004628    0.981689
   12.400000    0.967556    0.959917    0.930696
   12.500000    0.927924    0.926645    0.905508
   13.000000    0.871219    0.801301    0.864549
   13.500000    0.831400    0.771559    0.873064
   14.000000    0.787397    0.697521    0.751345
   14.500000    0.785532    0.724278    0.759260
   15.000000    0.742305    0.745255    0.760218
   15.500000    0.763102    0.765796    0.802303
   16.000000    0.756358    0.748742    0.764367
   16.500000    0.740981    0.780477    0.749519
   17.000000    0.757941    0.878726    0.823479
   17.500000    0.819881    0.894481    0.871683
   18.000000    0.870446    0.850450    0.812384
   18.500000    0.837152    0.865646    0.831646
   19.000000    0.907984    0.830077    0.822198
   19.500000    0.985806    0.885115    0.849566
   20.000000    0.919081    0.897401    0.866241
   20.500000    0.937446    0.847550    0.907885
   21.000000    0.899474    0.790348    0.798501
   21.500000    0.781030    0.728068    0.730603
   22.000000    0.686096    0.653528    0.679545
   22.500000    0.607887    0.598002    0.621034
   23.000000    0.567913    0.590623    0.580966
   23.500000    0.569709    0.544216    0.555092
```

Every transition under 30 eV was moved up by the 0.546 eV that brings the gap to HSE06's, with its dipole kept, and ε₁ was found again. That takes the mean static permittivity from 3.72 to 3.51, with principal values from 3.36 to 3.73.

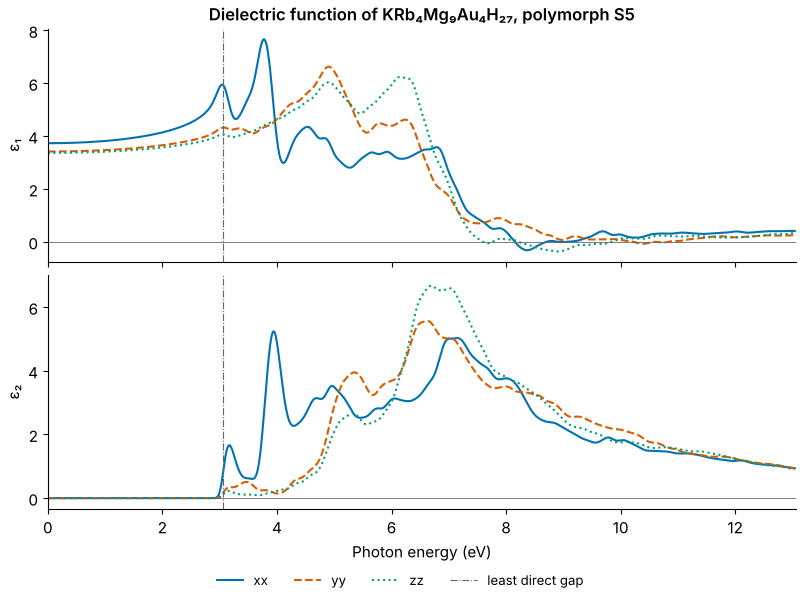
The real (top) and imaginary (bottom) diagonal parts of the dielectric tensor from independent transitions in r²SCAN+rVV10, moved up by 0.55 eV to HSE06's gap, smoothed by 0.05 eV.

The table gives the tensor that results, in the axes above, each value as a mean over 0.02 eV. The complex index is n + ik = √ε, the absorption coefficient is α = 4πk/λ, and the reflectance face on is |(√ε − 1)/(√ε + 1)|². In the table n, k and α are those of the mean of the tensor's diagonal, and R is the mean over its three principal polarisations.

| Energy (eV) | ε₁ xx | ε₁ yy | ε₁ zz | ε₁ xy | ε₁ xz | ε₁ yz | ε₂ xx | ε₂ yy | ε₂ zz | ε₂ xy | ε₂ xz | ε₂ yz | n | k | α (1/µm) | R (%) |
| --- | --- | --- | --- | --- | --- | --- | --- | --- | --- | --- | --- | --- | --- | --- | --- | --- |
| 0.0 | 3.73 | 3.42 | 3.37 | 0.02 | 0.01 | -0.01 | 0.00 | 0.00 | 0.00 | 0.00 | 0.00 | 0.00 | 1.872 | 0.000 | 0.00 | 9.2 |
| 0.5 | 3.75 | 3.43 | 3.38 | 0.02 | 0.01 | -0.01 | 0.00 | 0.00 | 0.00 | 0.00 | 0.00 | 0.00 | 1.876 | 0.000 | 0.00 | 9.3 |
| 1.0 | 3.82 | 3.47 | 3.41 | 0.02 | 0.01 | -0.01 | 0.00 | 0.00 | 0.00 | 0.00 | 0.00 | 0.00 | 1.889 | 0.000 | 0.00 | 9.5 |
| 1.5 | 3.94 | 3.54 | 3.48 | 0.02 | 0.02 | -0.02 | 0.00 | 0.00 | 0.00 | 0.00 | 0.00 | 0.00 | 1.911 | 0.000 | 0.00 | 9.8 |
| 2.0 | 4.14 | 3.66 | 3.57 | 0.03 | 0.02 | -0.03 | 0.00 | 0.00 | 0.00 | 0.00 | 0.00 | 0.00 | 1.947 | 0.000 | 0.00 | 10.3 |
| 2.1 | 4.20 | 3.68 | 3.60 | 0.03 | 0.02 | -0.04 | 0.00 | 0.00 | 0.00 | 0.00 | 0.00 | 0.00 | 1.956 | 0.000 | 0.00 | 10.4 |
| 2.2 | 4.26 | 3.72 | 3.62 | 0.03 | 0.02 | -0.04 | 0.00 | 0.00 | 0.00 | 0.00 | 0.00 | 0.00 | 1.966 | 0.000 | 0.00 | 10.6 |
| 2.3 | 4.33 | 3.75 | 3.65 | 0.04 | 0.02 | -0.04 | 0.00 | 0.00 | 0.00 | 0.00 | 0.00 | 0.00 | 1.978 | 0.000 | 0.00 | 10.8 |
| 2.4 | 4.42 | 3.79 | 3.69 | 0.04 | 0.03 | -0.05 | 0.00 | 0.00 | 0.00 | 0.00 | 0.00 | 0.00 | 1.991 | 0.000 | 0.00 | 11.0 |
| 2.5 | 4.51 | 3.84 | 3.72 | 0.04 | 0.03 | -0.05 | 0.00 | 0.00 | 0.00 | 0.00 | 0.00 | 0.00 | 2.006 | 0.000 | 0.00 | 11.2 |
| 2.6 | 4.63 | 3.89 | 3.76 | 0.05 | 0.03 | -0.06 | 0.00 | 0.00 | 0.00 | 0.00 | 0.00 | 0.00 | 2.023 | 0.000 | 0.00 | 11.4 |
| 2.7 | 4.78 | 3.95 | 3.81 | 0.05 | 0.04 | -0.06 | 0.00 | 0.00 | 0.00 | 0.00 | 0.00 | 0.00 | 2.044 | 0.000 | 0.00 | 11.7 |
| 2.8 | 4.98 | 4.02 | 3.86 | 0.06 | 0.04 | -0.07 | 0.00 | 0.00 | 0.00 | 0.00 | 0.00 | 0.00 | 2.071 | 0.000 | 0.00 | 12.1 |
| 2.9 | 5.32 | 4.12 | 3.94 | 0.08 | 0.05 | -0.07 | 0.00 | 0.00 | 0.00 | 0.00 | 0.00 | 0.00 | 2.112 | 0.000 | 0.00 | 12.7 |
| 3.0 | 5.93 | 4.29 | 4.06 | 0.11 | 0.07 | -0.07 | 0.00 | 0.00 | 0.00 | 0.00 | 0.00 | 0.00 | 2.182 | 0.000 | 0.00 | 13.6 |
| 3.1 | 5.91 | 4.34 | 4.08 | 0.13 | 0.06 | -0.08 | 1.53 | 0.31 | 0.23 | 0.07 | 0.05 | 0.04 | 2.191 | 0.158 | 4.96 | 14.1 |
| 3.2 | 4.80 | 4.21 | 3.94 | 0.08 | 0.02 | -0.15 | 1.72 | 0.35 | 0.22 | 0.11 | 0.04 | 0.03 | 2.086 | 0.182 | 5.92 | 12.8 |
| 3.3 | 4.59 | 4.30 | 3.99 | 0.06 | 0.04 | -0.16 | 1.00 | 0.36 | 0.13 | 0.09 | 0.03 | -0.02 | 2.075 | 0.119 | 3.99 | 12.4 |
| 3.4 | 4.97 | 4.28 | 4.06 | 0.06 | 0.04 | -0.15 | 0.64 | 0.49 | 0.11 | 0.10 | 0.03 | -0.04 | 2.109 | 0.098 | 3.36 | 12.8 |
| 3.5 | 5.44 | 4.16 | 4.14 | 0.04 | 0.06 | -0.13 | 0.64 | 0.53 | 0.11 | 0.13 | 0.03 | -0.03 | 2.142 | 0.100 | 3.53 | 13.2 |
| 3.6 | 5.97 | 4.08 | 4.19 | 0.00 | 0.07 | -0.16 | 0.55 | 0.36 | 0.10 | 0.10 | 0.04 | -0.01 | 2.180 | 0.077 | 2.82 | 13.7 |
| 3.7 | 7.32 | 4.24 | 4.31 | 0.05 | 0.13 | -0.17 | 1.05 | 0.23 | 0.08 | 0.09 | 0.05 | -0.02 | 2.302 | 0.099 | 3.70 | 15.2 |
| 3.8 | 7.87 | 4.37 | 4.44 | 0.03 | 0.15 | -0.19 | 3.28 | 0.26 | 0.14 | 0.17 | 0.19 | 0.02 | 2.372 | 0.258 | 9.94 | 16.7 |
| 3.9 | 6.23 | 4.43 | 4.52 | -0.04 | -0.01 | -0.27 | 5.33 | 0.21 | 0.18 | 0.17 | 0.30 | 0.05 | 2.288 | 0.416 | 16.46 | 17.3 |
| 4.0 | 3.62 | 4.64 | 4.63 | -0.10 | -0.22 | -0.39 | 5.06 | 0.13 | 0.23 | 0.12 | 0.20 | 0.02 | 2.117 | 0.427 | 17.31 | 16.9 |
| 4.1 | 2.85 | 4.90 | 4.71 | -0.06 | -0.18 | -0.47 | 3.41 | 0.17 | 0.28 | 0.06 | -0.02 | -0.06 | 2.061 | 0.312 | 12.98 | 15.1 |
| 4.2 | 3.27 | 5.17 | 4.86 | -0.04 | -0.04 | -0.57 | 2.38 | 0.33 | 0.28 | 0.10 | -0.02 | -0.16 | 2.119 | 0.235 | 10.02 | 14.3 |
| 4.3 | 3.88 | 5.27 | 5.02 | -0.10 | -0.04 | -0.56 | 2.24 | 0.57 | 0.44 | 0.09 | 0.05 | -0.35 | 2.187 | 0.247 | 10.78 | 15.0 |
| 4.4 | 4.16 | 5.33 | 5.08 | -0.08 | -0.07 | -0.49 | 2.38 | 0.61 | 0.49 | 0.04 | 0.04 | -0.39 | 2.219 | 0.261 | 11.64 | 15.5 |
| 4.5 | 4.36 | 5.59 | 5.30 | -0.03 | -0.08 | -0.55 | 2.61 | 0.73 | 0.57 | 0.05 | 0.01 | -0.44 | 2.273 | 0.287 | 13.08 | 16.4 |
| 4.6 | 4.31 | 5.75 | 5.39 | -0.07 | -0.06 | -0.52 | 3.04 | 0.92 | 0.75 | 0.12 | -0.02 | -0.55 | 2.295 | 0.342 | 15.93 | 17.1 |
| 4.7 | 3.94 | 6.04 | 5.62 | -0.14 | -0.04 | -0.62 | 3.18 | 1.05 | 0.79 | 0.04 | -0.03 | -0.56 | 2.309 | 0.363 | 17.28 | 17.6 |
| 4.8 | 3.91 | 6.43 | 5.95 | -0.08 | 0.02 | -0.82 | 3.06 | 1.43 | 1.13 | -0.03 | -0.02 | -0.81 | 2.364 | 0.396 | 19.28 | 18.3 |
| 4.9 | 3.89 | 6.70 | 6.06 | 0.00 | 0.02 | -0.81 | 3.48 | 2.15 | 1.64 | 0.01 | 0.05 | -1.29 | 2.409 | 0.503 | 24.98 | 19.5 |
| 5.0 | 3.27 | 6.46 | 5.92 | -0.03 | -0.02 | -0.45 | 3.53 | 2.93 | 2.11 | 0.09 | 0.07 | -1.68 | 2.363 | 0.604 | 30.62 | 19.9 |
| 5.1 | 3.06 | 6.08 | 5.65 | -0.08 | -0.05 | -0.06 | 3.29 | 3.45 | 2.44 | 0.08 | 0.07 | -1.89 | 2.317 | 0.661 | 34.17 | 19.8 |
| 5.2 | 2.84 | 5.53 | 5.38 | -0.09 | -0.08 | 0.42 | 3.09 | 3.76 | 2.53 | 0.06 | 0.07 | -1.94 | 2.251 | 0.695 | 36.64 | 19.6 |
| 5.3 | 2.78 | 5.11 | 5.18 | -0.11 | -0.11 | 0.81 | 2.75 | 3.95 | 2.70 | 0.08 | 0.04 | -1.94 | 2.205 | 0.710 | 38.15 | 19.2 |
| 5.4 | 3.00 | 4.57 | 4.87 | -0.15 | -0.12 | 1.34 | 2.51 | 3.95 | 2.61 | 0.05 | 0.01 | -1.79 | 2.154 | 0.702 | 38.43 | 18.9 |
| 5.5 | 3.19 | 4.18 | 4.86 | -0.17 | -0.14 | 1.77 | 2.53 | 3.71 | 2.35 | 0.03 | -0.04 | -1.39 | 2.128 | 0.673 | 37.54 | 18.6 |
| 5.6 | 3.36 | 4.10 | 5.11 | -0.20 | -0.09 | 1.93 | 2.58 | 3.33 | 2.31 | -0.02 | -0.10 | -0.83 | 2.145 | 0.639 | 36.24 | 18.1 |
| 5.7 | 3.38 | 4.39 | 5.23 | -0.20 | -0.03 | 1.81 | 2.82 | 3.19 | 2.41 | -0.10 | -0.08 | -0.44 | 2.179 | 0.645 | 37.25 | 18.0 |
| 5.8 | 3.29 | 4.53 | 5.49 | -0.11 | -0.04 | 1.70 | 2.80 | 3.49 | 2.47 | -0.15 | -0.07 | -0.20 | 2.207 | 0.661 | 38.88 | 18.2 |
| 5.9 | 3.44 | 4.40 | 5.70 | -0.08 | -0.03 | 1.59 | 2.88 | 3.62 | 2.77 | -0.10 | -0.10 | -0.04 | 2.234 | 0.691 | 41.34 | 18.7 |
| 6.0 | 3.34 | 4.37 | 5.91 | -0.10 | 0.02 | 1.53 | 3.14 | 3.69 | 2.98 | -0.14 | -0.09 | 0.08 | 2.251 | 0.726 | 44.17 | 19.2 |
| 6.1 | 3.15 | 4.48 | 6.26 | -0.04 | 0.03 | 1.48 | 3.12 | 3.77 | 3.52 | -0.17 | -0.07 | 0.20 | 2.282 | 0.760 | 47.00 | 19.8 |
| 6.2 | 3.14 | 4.63 | 6.20 | -0.01 | 0.04 | 1.47 | 3.06 | 4.09 | 4.19 | -0.15 | -0.06 | 0.31 | 2.308 | 0.820 | 51.50 | 20.5 |
| 6.3 | 3.19 | 4.62 | 6.22 | 0.04 | 0.07 | 1.46 | 3.04 | 4.63 | 4.77 | -0.15 | -0.08 | 0.51 | 2.337 | 0.887 | 56.65 | 21.4 |
| 6.4 | 3.31 | 4.25 | 5.92 | 0.09 | 0.13 | 1.33 | 3.09 | 5.27 | 5.75 | -0.10 | -0.01 | 0.76 | 2.345 | 1.003 | 65.06 | 22.7 |
| 6.5 | 3.42 | 3.55 | 5.06 | 0.08 | 0.07 | 1.01 | 3.23 | 5.53 | 6.30 | -0.04 | 0.08 | 0.88 | 2.284 | 1.099 | 72.39 | 23.4 |
| 6.6 | 3.52 | 3.05 | 4.42 | 0.02 | 0.01 | 0.86 | 3.49 | 5.57 | 6.55 | -0.03 | 0.05 | 0.72 | 2.239 | 1.162 | 77.71 | 24.1 |
| 6.7 | 3.48 | 2.44 | 3.63 | 0.03 | 0.01 | 0.92 | 3.71 | 5.54 | 6.72 | -0.08 | 0.04 | 0.71 | 2.167 | 1.229 | 83.43 | 24.9 |
| 6.8 | 3.65 | 2.06 | 3.05 | 0.10 | 0.01 | 0.93 | 4.09 | 5.19 | 6.53 | -0.06 | 0.04 | 0.86 | 2.115 | 1.246 | 85.89 | 25.1 |
| 6.9 | 3.32 | 1.94 | 2.68 | 0.10 | 0.00 | 0.75 | 4.84 | 5.03 | 6.52 | 0.00 | 0.04 | 1.03 | 2.088 | 1.309 | 91.53 | 25.8 |
| 7.0 | 2.59 | 1.75 | 2.20 | 0.08 | 0.00 | 0.55 | 5.03 | 5.02 | 6.60 | 0.05 | 0.06 | 1.03 | 2.019 | 1.375 | 97.58 | 26.5 |
| 7.1 | 2.18 | 1.37 | 1.46 | 0.03 | -0.07 | 0.38 | 5.01 | 5.01 | 6.54 | 0.07 | 0.05 | 1.00 | 1.929 | 1.431 | 102.99 | 27.2 |
| 7.2 | 1.67 | 1.00 | 0.95 | 0.01 | -0.03 | 0.30 | 5.04 | 4.72 | 6.11 | 0.05 | -0.05 | 0.86 | 1.822 | 1.452 | 105.96 | 27.5 |
| 7.3 | 1.20 | 0.82 | 0.60 | -0.01 | 0.06 | 0.28 | 4.78 | 4.42 | 5.78 | 0.05 | 0.04 | 0.84 | 1.723 | 1.448 | 107.15 | 27.4 |
| 7.4 | 1.02 | 0.73 | 0.29 | -0.03 | -0.03 | 0.23 | 4.46 | 4.12 | 5.38 | 0.04 | 0.12 | 0.78 | 1.641 | 1.418 | 106.36 | 26.8 |
| 7.5 | 0.88 | 0.69 | 0.14 | -0.04 | -0.12 | 0.21 | 4.32 | 3.88 | 5.01 | 0.02 | 0.07 | 0.76 | 1.582 | 1.391 | 105.76 | 26.3 |
| 7.6 | 0.77 | 0.73 | -0.01 | -0.02 | -0.12 | 0.20 | 4.16 | 3.66 | 4.67 | 0.02 | -0.01 | 0.71 | 1.531 | 1.360 | 104.74 | 25.7 |
| 7.7 | 0.55 | 0.77 | -0.08 | -0.05 | -0.10 | 0.25 | 4.07 | 3.51 | 4.28 | 0.03 | -0.03 | 0.72 | 1.481 | 1.334 | 104.08 | 25.3 |
| 7.8 | 0.47 | 0.89 | 0.05 | -0.08 | -0.08 | 0.25 | 3.77 | 3.44 | 3.98 | -0.01 | -0.09 | 0.83 | 1.454 | 1.282 | 101.32 | 24.1 |
| 7.9 | 0.54 | 0.90 | 0.13 | -0.05 | -0.03 | 0.11 | 3.73 | 3.49 | 3.89 | -0.03 | -0.08 | 0.89 | 1.461 | 1.268 | 101.50 | 23.6 |
| 8.0 | 0.40 | 0.82 | 0.08 | -0.05 | -0.02 | 0.00 | 3.78 | 3.52 | 3.81 | -0.05 | -0.09 | 0.83 | 1.443 | 1.283 | 104.06 | 24.0 |
| 8.1 | 0.14 | 0.67 | 0.09 | -0.03 | 0.03 | -0.02 | 3.72 | 3.45 | 3.68 | -0.05 | -0.07 | 0.79 | 1.402 | 1.289 | 105.86 | 24.3 |
| 8.2 | -0.13 | 0.68 | 0.02 | -0.03 | 0.02 | -0.07 | 3.53 | 3.33 | 3.65 | -0.06 | -0.04 | 0.77 | 1.360 | 1.288 | 107.03 | 24.6 |
| 8.3 | -0.30 | 0.65 | -0.07 | 0.00 | 0.03 | -0.11 | 3.21 | 3.33 | 3.50 | -0.06 | -0.06 | 0.73 | 1.313 | 1.276 | 107.35 | 24.7 |
| 8.4 | -0.33 | 0.55 | -0.12 | 0.01 | 0.06 | -0.11 | 2.87 | 3.31 | 3.40 | -0.05 | -0.02 | 0.72 | 1.271 | 1.256 | 106.96 | 24.6 |
| 8.5 | -0.21 | 0.48 | -0.19 | 0.00 | 0.04 | -0.15 | 2.60 | 3.26 | 3.27 | -0.03 | 0.02 | 0.76 | 1.238 | 1.229 | 105.86 | 24.0 |
| 8.6 | -0.08 | 0.35 | -0.26 | 0.00 | 0.00 | -0.23 | 2.47 | 3.22 | 3.14 | -0.05 | 0.02 | 0.75 | 1.213 | 1.214 | 105.78 | 23.6 |
| 8.7 | 0.00 | 0.26 | -0.31 | 0.01 | -0.02 | -0.29 | 2.39 | 3.05 | 2.97 | -0.06 | 0.00 | 0.74 | 1.181 | 1.187 | 104.70 | 23.0 |
| 8.8 | 0.05 | 0.24 | -0.33 | 0.03 | -0.01 | -0.42 | 2.39 | 3.01 | 2.84 | -0.07 | -0.01 | 0.69 | 1.168 | 1.175 | 104.78 | 22.8 |
| 8.9 | -0.01 | 0.10 | -0.37 | 0.08 | 0.00 | -0.49 | 2.33 | 2.90 | 2.65 | -0.05 | -0.03 | 0.55 | 1.126 | 1.167 | 105.28 | 23.1 |
| 9.0 | -0.01 | 0.06 | -0.34 | 0.07 | 0.01 | -0.46 | 2.21 | 2.69 | 2.47 | 0.01 | -0.01 | 0.43 | 1.086 | 1.130 | 103.04 | 22.6 |
| 9.1 | 0.01 | 0.16 | -0.26 | 0.02 | -0.01 | -0.41 | 2.11 | 2.55 | 2.31 | 0.01 | -0.01 | 0.39 | 1.070 | 1.085 | 100.06 | 21.5 |
| 9.2 | 0.03 | 0.23 | -0.15 | 0.01 | 0.01 | -0.40 | 2.01 | 2.56 | 2.23 | -0.02 | -0.03 | 0.35 | 1.073 | 1.057 | 98.52 | 20.7 |
| 9.3 | 0.07 | 0.17 | -0.11 | 0.03 | 0.02 | -0.38 | 1.90 | 2.57 | 2.22 | -0.03 | -0.01 | 0.33 | 1.066 | 1.044 | 98.45 | 20.3 |
| 9.4 | 0.15 | 0.10 | -0.13 | 0.05 | 0.02 | -0.37 | 1.83 | 2.48 | 2.15 | -0.02 | -0.02 | 0.31 | 1.048 | 1.028 | 97.96 | 20.0 |
| 9.5 | 0.21 | 0.09 | -0.09 | 0.05 | 0.04 | -0.36 | 1.76 | 2.39 | 2.06 | 0.00 | 0.00 | 0.28 | 1.035 | 1.000 | 96.26 | 19.3 |
| 9.6 | 0.35 | 0.09 | -0.07 | 0.03 | 0.02 | -0.35 | 1.74 | 2.32 | 2.03 | 0.01 | 0.02 | 0.27 | 1.039 | 0.976 | 95.01 | 18.6 |
| 9.7 | 0.42 | 0.09 | -0.09 | 0.03 | 0.00 | -0.37 | 1.85 | 2.26 | 1.93 | 0.01 | 0.01 | 0.26 | 1.039 | 0.969 | 95.24 | 18.4 |
| 9.8 | 0.30 | 0.10 | -0.03 | 0.03 | 0.00 | -0.36 | 1.93 | 2.20 | 1.83 | 0.02 | 0.01 | 0.22 | 1.028 | 0.967 | 96.10 | 18.6 |
| 9.9 | 0.25 | 0.11 | 0.04 | 0.02 | -0.01 | -0.36 | 1.80 | 2.17 | 1.76 | 0.02 | 0.01 | 0.21 | 1.011 | 0.944 | 94.69 | 18.0 |
| 10.0 | 0.30 | 0.08 | 0.14 | 0.02 | -0.01 | -0.38 | 1.82 | 2.16 | 1.74 | 0.02 | 0.00 | 0.18 | 1.022 | 0.933 | 94.61 | 17.6 |
| 10.1 | 0.20 | 0.03 | 0.15 | 0.01 | -0.01 | -0.36 | 1.81 | 2.10 | 1.79 | 0.03 | 0.00 | 0.13 | 1.007 | 0.943 | 96.50 | 18.2 |
| 10.2 | 0.16 | 0.02 | 0.13 | 0.00 | 0.00 | -0.32 | 1.71 | 2.05 | 1.75 | 0.02 | -0.01 | 0.11 | 0.985 | 0.931 | 96.25 | 18.1 |
| 10.3 | 0.16 | -0.05 | 0.13 | 0.00 | 0.01 | -0.29 | 1.63 | 2.00 | 1.73 | 0.01 | -0.01 | 0.10 | 0.966 | 0.924 | 96.44 | 18.1 |
| 10.4 | 0.19 | -0.09 | 0.11 | 0.01 | 0.00 | -0.28 | 1.52 | 1.87 | 1.66 | 0.00 | 0.01 | 0.12 | 0.936 | 0.898 | 94.66 | 17.8 |
| 10.5 | 0.28 | -0.03 | 0.16 | 0.03 | 0.00 | -0.29 | 1.48 | 1.75 | 1.58 | 0.02 | 0.00 | 0.12 | 0.934 | 0.859 | 91.46 | 16.7 |
| 10.6 | 0.30 | 0.01 | 0.23 | 0.00 | 0.00 | -0.30 | 1.49 | 1.74 | 1.57 | 0.04 | 0.01 | 0.11 | 0.947 | 0.846 | 90.85 | 16.1 |
| 10.7 | 0.32 | -0.02 | 0.25 | -0.02 | -0.01 | -0.30 | 1.48 | 1.70 | 1.60 | 0.01 | 0.01 | 0.08 | 0.944 | 0.843 | 91.39 | 16.1 |
| 10.8 | 0.31 | -0.02 | 0.23 | 0.00 | -0.01 | -0.28 | 1.47 | 1.60 | 1.60 | 0.00 | 0.00 | 0.06 | 0.933 | 0.834 | 91.29 | 16.1 |
| 10.9 | 0.31 | 0.03 | 0.21 | 0.00 | -0.01 | -0.26 | 1.43 | 1.56 | 1.58 | 0.02 | -0.01 | 0.06 | 0.927 | 0.821 | 90.67 | 15.7 |
| 11.0 | 0.34 | 0.02 | 0.20 | -0.02 | -0.01 | -0.26 | 1.40 | 1.51 | 1.55 | 0.01 | -0.01 | 0.06 | 0.918 | 0.810 | 90.28 | 15.5 |
| 11.1 | 0.36 | 0.06 | 0.20 | -0.02 | 0.00 | -0.26 | 1.41 | 1.44 | 1.51 | 0.00 | -0.02 | 0.05 | 0.914 | 0.794 | 89.31 | 15.2 |
| 11.2 | 0.33 | 0.10 | 0.22 | 0.00 | 0.01 | -0.27 | 1.40 | 1.41 | 1.47 | -0.01 | -0.01 | 0.04 | 0.911 | 0.784 | 88.94 | 14.9 |
| 11.3 | 0.32 | 0.13 | 0.24 | 0.00 | 0.01 | -0.26 | 1.37 | 1.38 | 1.47 | 0.00 | -0.02 | 0.01 | 0.910 | 0.774 | 88.60 | 14.6 |
| 11.4 | 0.30 | 0.14 | 0.22 | 0.00 | 0.02 | -0.23 | 1.34 | 1.36 | 1.48 | 0.00 | -0.01 | 0.01 | 0.902 | 0.772 | 89.15 | 14.6 |
| 11.5 | 0.31 | 0.16 | 0.19 | 0.00 | 0.02 | -0.23 | 1.29 | 1.32 | 1.44 | 0.00 | 0.00 | 0.02 | 0.889 | 0.758 | 88.34 | 14.4 |
| 11.6 | 0.32 | 0.20 | 0.19 | 0.00 | 0.02 | -0.25 | 1.26 | 1.30 | 1.40 | 0.00 | 0.00 | 0.00 | 0.887 | 0.744 | 87.42 | 14.1 |
| 11.7 | 0.34 | 0.22 | 0.17 | 0.01 | 0.02 | -0.23 | 1.22 | 1.31 | 1.37 | 0.01 | 0.02 | -0.02 | 0.885 | 0.735 | 87.15 | 13.9 |
| 11.8 | 0.35 | 0.20 | 0.16 | 0.00 | 0.00 | -0.22 | 1.21 | 1.31 | 1.33 | 0.01 | 0.02 | -0.04 | 0.877 | 0.729 | 87.24 | 13.8 |
| 11.9 | 0.36 | 0.19 | 0.17 | -0.01 | 0.00 | -0.20 | 1.17 | 1.29 | 1.28 | 0.01 | 0.01 | -0.05 | 0.868 | 0.718 | 86.55 | 13.6 |
| 12.0 | 0.40 | 0.17 | 0.17 | -0.01 | 0.00 | -0.17 | 1.17 | 1.24 | 1.24 | 0.01 | 0.00 | -0.05 | 0.862 | 0.706 | 85.86 | 13.4 |
| 12.1 | 0.38 | 0.18 | 0.18 | 0.00 | 0.02 | -0.15 | 1.19 | 1.19 | 1.19 | 0.01 | 0.01 | -0.04 | 0.856 | 0.697 | 85.49 | 13.2 |
| 12.2 | 0.34 | 0.19 | 0.19 | -0.02 | 0.01 | -0.13 | 1.15 | 1.16 | 1.16 | 0.01 | 0.02 | -0.02 | 0.843 | 0.686 | 84.85 | 13.0 |
| 12.3 | 0.36 | 0.21 | 0.21 | -0.02 | 0.00 | -0.15 | 1.09 | 1.13 | 1.11 | 0.00 | 0.02 | -0.01 | 0.836 | 0.665 | 82.91 | 12.5 |
| 12.4 | 0.38 | 0.23 | 0.23 | -0.01 | -0.01 | -0.16 | 1.07 | 1.10 | 1.09 | -0.01 | 0.01 | -0.02 | 0.836 | 0.650 | 81.75 | 12.1 |
| 12.5 | 0.39 | 0.24 | 0.24 | 0.00 | -0.01 | -0.15 | 1.05 | 1.08 | 1.05 | -0.02 | 0.00 | -0.04 | 0.834 | 0.636 | 80.58 | 11.8 |
| 12.6 | 0.41 | 0.25 | 0.28 | 0.01 | 0.00 | -0.12 | 1.04 | 1.08 | 1.02 | -0.01 | 0.01 | -0.05 | 0.837 | 0.625 | 79.82 | 11.3 |
| 12.7 | 0.40 | 0.24 | 0.30 | 0.02 | -0.01 | -0.11 | 1.03 | 1.05 | 1.02 | 0.00 | 0.01 | -0.03 | 0.834 | 0.619 | 79.72 | 11.2 |
| 12.8 | 0.40 | 0.24 | 0.29 | 0.02 | -0.02 | -0.12 | 1.00 | 1.02 | 1.00 | 0.02 | 0.00 | -0.02 | 0.825 | 0.609 | 79.06 | 11.0 |
| 12.9 | 0.42 | 0.24 | 0.29 | 0.00 | -0.01 | -0.12 | 0.97 | 0.98 | 0.95 | 0.02 | -0.01 | -0.02 | 0.817 | 0.593 | 77.49 | 10.8 |
| 13.0 | 0.41 | 0.25 | 0.33 | -0.01 | 0.00 | -0.11 | 0.95 | 0.94 | 0.92 | 0.01 | 0.00 | -0.03 | 0.814 | 0.574 | 75.69 | 10.3 |
| 13.5 | 0.56 | 0.40 | 0.46 | -0.01 | -0.01 | -0.10 | 0.86 | 0.80 | 0.87 | -0.01 | 0.00 | -0.02 | 0.848 | 0.498 | 68.07 | 7.6 |
| 14.0 | 0.58 | 0.53 | 0.52 | -0.01 | 0.00 | -0.09 | 0.83 | 0.76 | 0.87 | -0.01 | 0.00 | 0.00 | 0.873 | 0.469 | 66.53 | 6.4 |
| 14.5 | 0.59 | 0.59 | 0.55 | -0.01 | 0.00 | -0.10 | 0.80 | 0.69 | 0.75 | 0.00 | -0.01 | -0.01 | 0.872 | 0.428 | 62.87 | 5.5 |
| 15.0 | 0.67 | 0.68 | 0.58 | 0.00 | -0.01 | -0.09 | 0.78 | 0.72 | 0.78 | -0.01 | -0.01 | -0.02 | 0.906 | 0.420 | 63.90 | 5.0 |
| 15.5 | 0.68 | 0.70 | 0.65 | 0.00 | 0.01 | -0.14 | 0.75 | 0.75 | 0.77 | 0.01 | -0.01 | -0.03 | 0.919 | 0.412 | 64.68 | 4.7 |
| 16.0 | 0.75 | 0.73 | 0.69 | -0.01 | 0.01 | -0.07 | 0.76 | 0.77 | 0.80 | 0.00 | 0.00 | -0.11 | 0.946 | 0.410 | 66.46 | 4.4 |
| 16.5 | 0.79 | 0.77 | 0.70 | 0.01 | 0.00 | -0.05 | 0.74 | 0.75 | 0.77 | 0.00 | 0.01 | -0.05 | 0.954 | 0.395 | 66.06 | 4.0 |
| 17.0 | 0.80 | 0.85 | 0.76 | 0.00 | 0.00 | -0.07 | 0.73 | 0.77 | 0.74 | -0.01 | 0.00 | -0.06 | 0.975 | 0.383 | 65.93 | 3.7 |
| 17.5 | 0.80 | 0.78 | 0.73 | 0.00 | 0.00 | -0.03 | 0.77 | 0.88 | 0.83 | 0.00 | 0.01 | -0.07 | 0.975 | 0.425 | 75.38 | 4.5 |
| 18.0 | 0.84 | 0.81 | 0.80 | 0.00 | 0.00 | -0.02 | 0.82 | 0.87 | 0.86 | 0.00 | 0.02 | -0.09 | 1.000 | 0.426 | 77.73 | 4.4 |
| 18.5 | 0.85 | 0.69 | 0.69 | 0.01 | -0.01 | 0.06 | 0.86 | 0.86 | 0.81 | 0.00 | 0.00 | -0.02 | 0.966 | 0.437 | 81.98 | 4.8 |
| 19.0 | 0.76 | 0.66 | 0.69 | 0.00 | 0.00 | 0.00 | 0.85 | 0.88 | 0.84 | 0.00 | -0.01 | -0.01 | 0.952 | 0.450 | 86.74 | 5.1 |
| 19.5 | 0.81 | 0.71 | 0.68 | 0.00 | 0.01 | -0.02 | 0.90 | 0.82 | 0.83 | 0.00 | 0.00 | 0.01 | 0.964 | 0.440 | 86.97 | 4.8 |
| 20.0 | 0.65 | 0.63 | 0.63 | 0.01 | 0.00 | -0.04 | 0.99 | 0.90 | 0.86 | 0.01 | 0.00 | -0.02 | 0.936 | 0.490 | 99.24 | 6.1 |
| 20.5 | 0.61 | 0.57 | 0.62 | -0.01 | 0.00 | -0.03 | 0.91 | 0.90 | 0.87 | 0.00 | 0.01 | -0.05 | 0.915 | 0.487 | 101.19 | 6.3 |
| 21.0 | 0.56 | 0.49 | 0.52 | -0.01 | 0.01 | 0.00 | 0.92 | 0.84 | 0.91 | 0.01 | -0.01 | -0.04 | 0.882 | 0.506 | 107.77 | 7.1 |
| 21.5 | 0.42 | 0.45 | 0.38 | 0.00 | 0.00 | 0.01 | 0.90 | 0.78 | 0.81 | -0.01 | 0.00 | -0.03 | 0.821 | 0.507 | 110.54 | 8.1 |
| 22.0 | 0.38 | 0.38 | 0.42 | 0.00 | -0.01 | -0.01 | 0.78 | 0.73 | 0.72 | 0.00 | -0.01 | -0.04 | 0.786 | 0.473 | 105.48 | 7.9 |
| 22.5 | 0.30 | 0.37 | 0.35 | 0.00 | 0.01 | 0.02 | 0.70 | 0.66 | 0.69 | 0.00 | 0.00 | -0.02 | 0.741 | 0.459 | 104.75 | 8.6 |
| 23.0 | 0.36 | 0.39 | 0.38 | 0.00 | 0.00 | 0.01 | 0.61 | 0.60 | 0.62 | 0.00 | 0.00 | 0.00 | 0.739 | 0.413 | 96.19 | 7.5 |
| 23.5 | 0.36 | 0.38 | 0.34 | 0.00 | 0.00 | -0.01 | 0.57 | 0.59 | 0.59 | 0.00 | 0.01 | 0.00 | 0.723 | 0.403 | 96.03 | 7.7 |
| 24.0 | 0.35 | 0.35 | 0.32 | 0.00 | 0.00 | -0.03 | 0.57 | 0.55 | 0.56 | -0.01 | 0.00 | -0.02 | 0.704 | 0.399 | 97.12 | 8.1 |

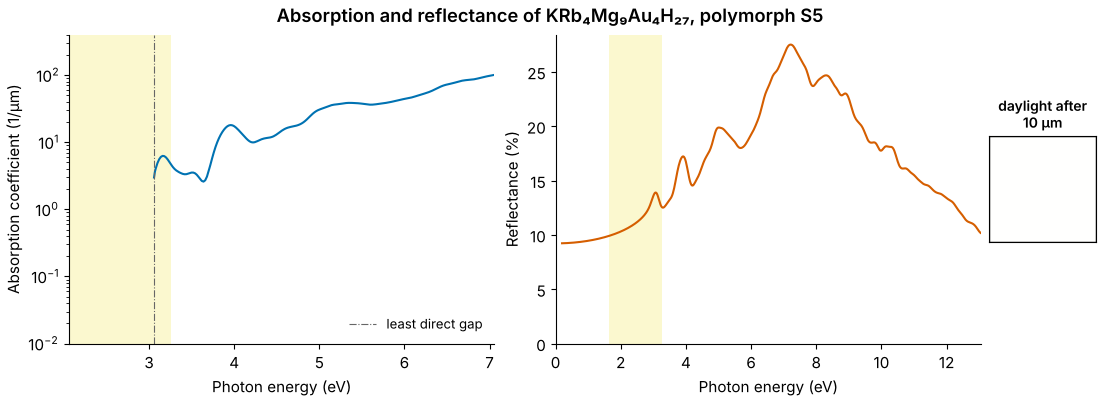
The absorption coefficient of the mean permittivity (left), and the reflectance face on as a mean over polarisations, smoothed by 0.05 eV (middle), moved up by 0.55 eV to HSE06's gap. Yellow marks the visible range. The square is the colour of daylight after 10 µm of the crystal, with no loss to reflection.

Daylight that has passed 10 µm of the crystal has the CIELAB coordinates L* 100, a* 0, b* 1, which is colourless. With no shift it has L* 98, a* -24, b* 116, which is yellow. Daylight and the eye are the CIE's standards, D65 and the observer of 1931. Excitons, which are left out, absorb below the gap, and so could colour it.

These are the most prominent peaks of the mean ε₂ between bands below 13 eV, after smoothing by 0.1 eV. The shares are those of the transitions within 0.25 eV of each, by the shells on which they start and end.

| Energy (eV) | ε₂ | Largest shares |
| --- | --- | --- |
| 3.20 | 0.61 | Au d → Au p 20% and H s → Au p 9% |
| 3.96 | 1.66 | Au d → Au p 12% |
| 7.00 | 5.49 | many pairs of shells |

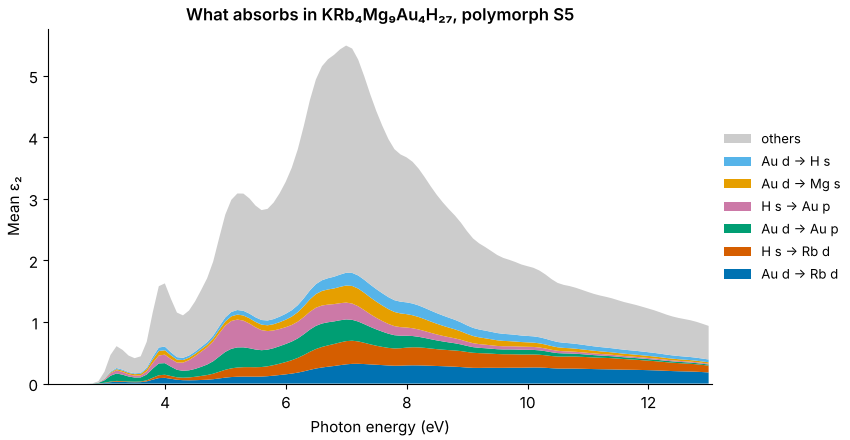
The mean ε₂, moved up by 0.55 eV to HSE06's gap, smoothed by 0.1 eV and split by the shells on which its transitions start and end. The shares are those at the coarser mesh's points, by the states' weights in the atoms' spheres.

#### Energy loss and films

A fast electron loses energy in proportion to −Im(1/ε), which peaks at a plasmon, where ε₁ passes through zero. A peak at which ε₁ stays far from zero comes from transitions between bands, and the main plasmon can lie above the range shown. Local fields, which are left out, move such peaks, and transitions above 30 eV count here only by their static part. The curve is highest near the end of its range, and isn't reliable there, since local fields can damp such a rise strongly and the calculated bands are running out.

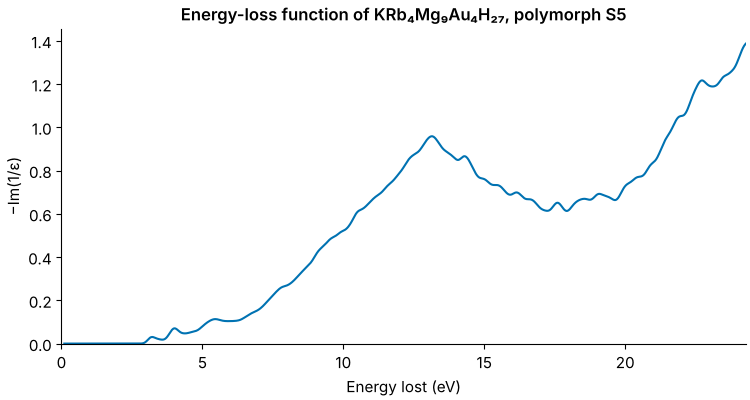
The loss function of the mean permittivity, as fast electrons would see it at small angles, moved up by 0.55 eV to HSE06's gap, smoothed by 0.1 eV.

| Peak (eV) | −Im(1/ε) | ε₁ there | ε₂ there |
| --- | --- | --- | --- |
| 13.14 | 0.96 | 0.36 | 0.89 |

A free-standing film of thickness d passes the share |(1 − r²) e^(iδ) / (1 − r² e^(2iδ))|² of the light, with r = (√ε − 1)/(√ε + 1) and δ = 2π √ε d/λ. The table gives it in %, for the mean permittivity.

| Wavelength (nm) | 50 nm | 200 nm | 1000 nm |
| --- | --- | --- | --- |
| 193 | 2.4 | 0.0 | 0.0 |
| 248 | 16.4 | 0.2 | 0.0 |
| 355 | 53.9 | 33.3 | 2.3 |
| 405 | 50.4 | 39.5 | 2.6 |
| 486 | 65.1 | 69.2 | 73.6 |
| 589 | 71.9 | 72.2 | 70.3 |
| 656 | 75.6 | 87.2 | 95.9 |
| 1064 | 88.4 | 77.6 | 69.0 |
| 1550 | 94.0 | 68.7 | 69.7 |
| 2500 | 97.6 | 77.2 | 68.9 |

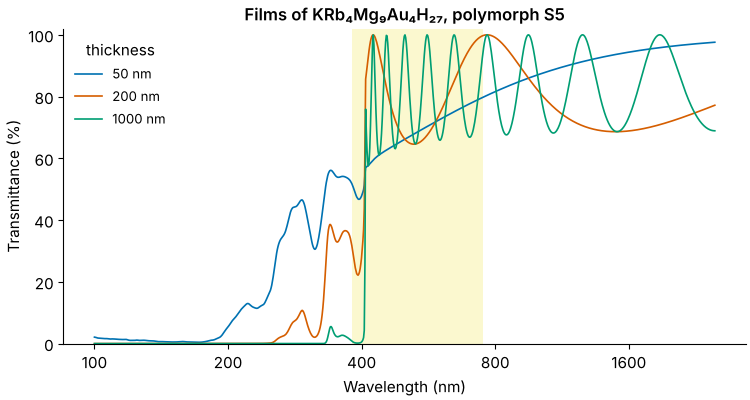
The transmittance of free-standing films of fine grains, with their interference fringes, moved up by 0.55 eV to HSE06's gap. Yellow marks the visible range.

#### Refractive index

Under the gap the principal indices are the roots of the tensor's eigenvalues, and the birefringence is the greatest less the least. The lattice's part, which lowers the index in the infrared, is left out.

| Wavelength (nm) | Least | Middle | Greatest | Mean | Birefringence |
| --- | --- | --- | --- | --- | --- |
| 486 | 1.928 | 1.970 | 2.139 | 2.012 | 0.211 |
| 589 | 1.893 | 1.923 | 2.050 | 1.955 | 0.157 |
| 656 | 1.880 | 1.907 | 2.022 | 1.936 | 0.141 |
| 1064 | 1.851 | 1.869 | 1.962 | 1.894 | 0.112 |
| 1550 | 1.842 | 1.858 | 1.946 | 1.882 | 0.104 |
| 2500 | 1.837 | 1.853 | 1.937 | 1.876 | 0.100 |
| 5000 | 1.835 | 1.850 | 1.933 | 1.873 | 0.099 |

The Abbe number is (n₅₈₉ − 1)/(n₄₈₆ − n₆₅₆) = 0.9553/0.07609 = 13. Infrared phonons and excitons, which are missing, would both lower it.

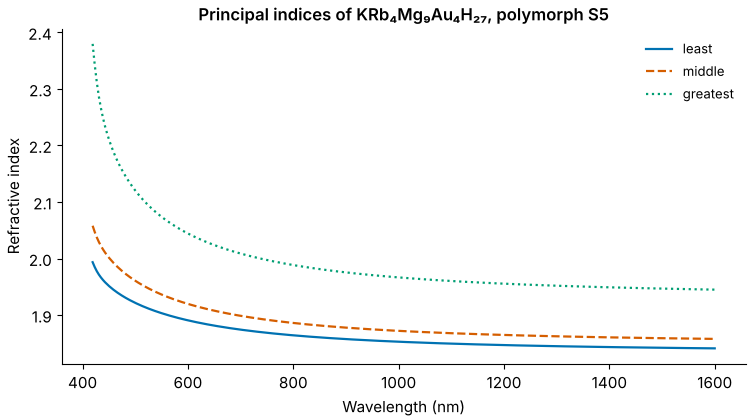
The three principal refractive indices where the crystal doesn't absorb by direct transitions, moved up by 0.55 eV to HSE06's gap. The lattice's part is left out.

Up to 2.29 eV the mean permittivity fits Sellmeier's form n² = 2.2638 + 1.2419 λ²/(λ² − 0.07153), with λ in µm, and misses by 3.5e-04 as a root mean square. From it come the group index, n − λ dn/dλ, and the dispersion of the group velocity, λ³/(2πc²) d²n/dλ². The lattice's part, which turns the dispersion negative in the infrared, is left out.

| Wavelength (nm) | Index | Group index | Dispersion (fs²/mm) |
| --- | --- | --- | --- |
| 589 | 1.957 | 2.164 | 852 |
| 656 | 1.937 | 2.091 | 662 |
| 1064 | 1.895 | 1.942 | 289 |
| 1550 | 1.882 | 1.903 | 178 |
| 2500 | 1.876 | 1.884 | 104 |

#### Excitons

The gap is indirect, so this is the exciton between the two band edges, and not the one that light makes directly. The band structure's run gave the edges' curvatures along x, y and z, as inverse masses in units of the free electron's: 1.328, 0.131, 0.021 for holes and 2.514, -0.005, 0.079 for electrons. Their means are 0.493 and 0.863, so the reduced mass is μ = 1/(0.493 + 0.863) = 0.737. With the electronic permittivity ε = 3.51, the hydrogen model binds an exciton by 13.606 eV × μ/ε² = 817 meV, at a radius of 0.529 Å × ε/μ = 2.5 Å. That radius is under 8 Å, the least at which the model is trusted here, so the number only says that the exciton is tightly bound.

#### As a solar absorber

A film of thickness d with a mirror behind it absorbs the share 1 − exp(−2αd) of each energy in the standard spectrum AM1.5G (ASTM G173, 1000 W/m²), which gives its short-circuit current J. Its dark current is taken as the emission of a perfect absorber with its gap of 2.6413 eV, without spin–orbit coupling, at 300 K: J₀ = 2πq (kT)³ (x² + 2x + 2) exp(−x)/(h³c²) = 1.24e-38 mA/cm², with q the electron's charge and x the gap over kT. So a weak edge lowers the current, and isn't allowed to raise the open-circuit voltage, V = kT ln(J/J₀ + 1)/q. The efficiency is the greatest power on the diode's curve, J × V × the fill factor, over the sunlight's. All the sunlight above the gap would give 4.6 mA/cm² and 9.9%, which is Shockley and Queisser's limit. Defects, reflection and transport are left out.

| Thickness (nm) | J (mA/cm²) | Share of the light above the gap (%) | V (V) | Fill factor | Efficiency (%) |
| --- | --- | --- | --- | --- | --- |
| 50 | 0.58 | 13 | 2.242 | 0.938 | 1.2 |
| 100 | 0.92 | 20 | 2.254 | 0.938 | 1.9 |
| 200 | 1.27 | 28 | 2.263 | 0.938 | 2.7 |
| 500 | 1.53 | 33 | 2.267 | 0.938 | 3.2 |
| 1000 | 1.56 | 34 | 2.268 | 0.938 | 3.3 |
| 2000 | 1.56 | 34 | 2.268 | 0.938 | 3.3 |
| 5000 | 1.56 | 34 | 2.268 | 0.938 | 3.3 |

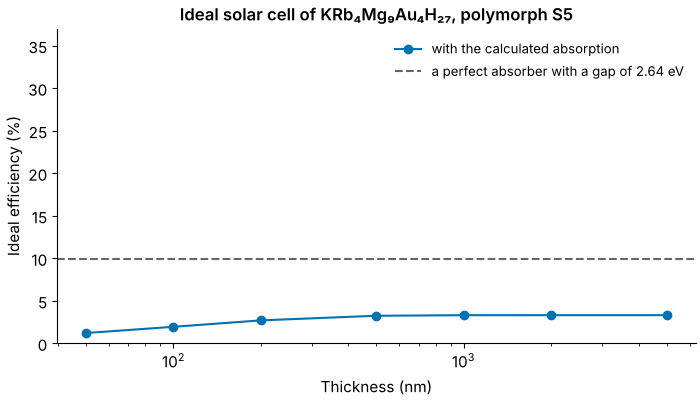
An ideal solar cell's efficiency against the film's thickness, with two passes of the light and a perfect absorber's dark current.

#### Error bars

Each value was found again from the coarser mesh's spectrum, and with the gap raised by its own error bar. Its error bar is the root of the sum of the two changes' squares. That covers the sampling of the Brillouin zone alone. The last column has each value with r²SCAN+rVV10's own gap, and so shows how much it hangs on the functional. Neither covers excitons, local fields or the lattice's motion.

|  | Finer mesh | Coarser mesh | Gap raised by its error bar | ± | With no shift |
| --- | --- | --- | --- | --- | --- |
| Mean electronic permittivity after the shift | 3.505 | 3.505 | 3.498 | 0.007 | 3.718 |
| Least principal permittivity | 3.363 | 3.363 | 3.357 | 0.006 | 3.542 |
| Greatest principal permittivity | 3.733 | 3.733 | 3.725 | 0.009 | 3.994 |
| Mean index at 589 nm | 1.9553 | 1.9555 | 1.9523 | 0.0030 | 2.0574 |
| Birefringence at 589 nm without local fields | 0.1567 | 0.1573 | 0.1549 | 0.0019 | 0.2340 |
| Abbe number | 12.6 | 12.5 | 12.8 | 0.2 | – |
| Energy at which absorption first reaches 1 per µm (eV) | 3.058 | 3.058 | 3.078 | 0.020 | 2.513 |
| Absorption 0.5 eV above the least direct gap (1/µm) | 3.29 | 4.44 | 3.31 | 1.15 | 2.76 |
| Absorption 1 eV above the least direct gap (1/µm) | 14.83 | 16.40 | 14.91 | 1.57 | 12.72 |
| Ideal solar efficiency of a 500 nm film (%) | 3.25 | 3.26 | 3.07 | 0.18 | 9.56 |
| Ideal solar efficiency of a 2 µm film (%) | 3.32 | 3.32 | 3.13 | 0.19 | 9.90 |
| Solar limit of a perfect absorber with the same gap (%) | 9.89 | 9.89 | 9.53 | 0.36 | 20.78 |
| Reflectance at 589 nm (%) | 10.45 | 10.45 | 10.41 | 0.04 | 11.96 |

The error bar of HSE06's gaps is the 0.0199 eV between its two meshes, and covers the mesh alone.

#### Limits

The least gap is 0.42 eV under the least direct one, and absorption between the two, which needs a phonon, is left out.

The shift rests on HSE06. Another hybrid can give another gap, which the error bars don't cover.

The exciton's radius is too small for the hydrogen model, so its binding is only a rough size.

Local fields differ between the axes, so they can change the birefringence by far more than its error bar here. A self-consistent response to a field includes them, and this spectrum doesn't.

Gaussians at a few k-points give the absorption just above the edge as separate bumps, and what they spill under the least direct gap is cut from ε₂ but kept in ε₁. So the onset and any thin film's efficiency are rough.



Further known sources of error: the limited number of empty bands.

## Carrier masses

The bands are VASP's, in r²SCAN, with a Hubbard U where the polymorph has one.

### Carrier masses of KRb4Mg9Au4H27 (S5)

State S5 stands for the polymorph. Values are also given for S2, which has no share of its own.

### Ordering S5

#### The bands

The cell, in Å, is the one relaxed in r²SCAN+rVV10, with 45 atoms. Tensors below are in its Cartesian frame, directions in square brackets are the nearest short multiples of its vectors, within 8°, and k-points are fractions of its reciprocal vectors.

```
    8.7574     0.0043     0.0021
   -0.1623     9.4233     0.0048
   -4.3772    -2.8205     8.0830
```

The density was found in r²SCAN without spin–orbit coupling, in VASP, with plane waves to 500 eV on a 4×3×3 mesh. rVV10, which serves the forces, is left out. The last run stopped on the change in energy, with the density's residual still at 0.028.

VASP printed these iterations, with the energy, its change and the residuals:

```
       N       E                     dE             d eps       ncg     rms          rms(c)
DAV:   1    -0.414231449473E+03   -0.41423E+03   -0.62980E+00  6688   0.173E+01    0.330E+01
DAV:   2    -0.414186388378E+03    0.45061E-01   -0.70519E-01  8168   0.428E+00    0.272E+01
DAV:   3    -0.414231199530E+03   -0.44811E-01   -0.90507E-01  8352   0.481E+00    0.712E+01
DAV:   4    -0.414109507828E+03    0.12169E+00   -0.68249E-01  8024   0.411E+00    0.140E+01
DAV:   5    -0.414133987716E+03   -0.24480E-01   -0.26201E-01  8960   0.115E+00    0.830E+00
DAV:   6    -0.414134553286E+03   -0.56557E-03   -0.18339E-02  8512   0.636E-01    0.642E+00
DAV:   7    -0.414133931995E+03    0.62129E-03   -0.26159E-03  8240   0.233E-01    0.305E+00
DAV:   8    -0.414133985692E+03   -0.53698E-04   -0.21582E-03  7256   0.131E-01    0.358E-01
DAV:   9    -0.414134145211E+03   -0.15952E-03   -0.67996E-04  5128   0.107E-01    0.187E+00
DAV:  10    -0.414134160204E+03   -0.14993E-04   -0.33837E-04  5816   0.926E-02    0.243E+00
DAV:  11    -0.414133996925E+03    0.16328E-03   -0.15618E-04  4832   0.752E-02    0.148E+00
DAV:  12    -0.414133953801E+03    0.43124E-04   -0.29757E-04  5080   0.722E-02    0.284E-01
DAV:  13    -0.414133961499E+03   -0.76985E-05   -0.62346E-05  3448   0.652E-02
   1 F= -.41413396E+03 E0= -.41413396E+03  d E =-.723576E-25
```

Transport needs the bands' slopes within a few kT of each edge, which a uniform mesh smooths over where a valley is narrow. So the levels were found on a 6×6×6 mesh, and its spacing was then halved, up to three times, wherever a band bends sharply near an edge. That gave 372 distinct k-points, 112 of them on the uniform mesh. 2 valence and 4 conduction bands come within 1.2 eV of the edges, and BoltzTraP2 fitted each by a Fourier series that reaches 99 Å in real space. The density, the levels and the fit took 9791 s on 16 CPUs (AMD EPYC).

These are the levels in eV that VASP returned at the 160 k-points that come nearest to either edge, with the nearest first. V1 is the highest valence level and C1 the lowest conduction level.

| k | V2 | V1 | C1 | C2 | C3 |
| --- | --- | --- | --- | --- | --- |
| (0.5, 0, 0.5) | −0.4252 | 0.8408 | 3.5228 | 3.6591 | 3.8233 |
| (0.5, 0, 0.417) | −0.4250 | 0.8401 | 3.5198 | 3.6656 | 3.8240 |
| (0, 0.333, 0.167) | −0.4440 | 0.2998 | 2.9513 | 3.3337 | 4.2881 |
| (0.5, 0.083, 0.5) | −0.4269 | 0.8390 | 3.5223 | 3.6579 | 3.8136 |
| (0.5, 0.083, 0.417) | −0.4261 | 0.8388 | 3.5308 | 3.6447 | 3.8175 |
| (0.5, 0, 0.333) | −0.4245 | 0.8382 | 3.5155 | 3.6783 | 3.8260 |
| (0.5, 0.083, −0.417) | −0.4274 | 0.8379 | 3.5122 | 3.6780 | 3.8145 |
| (0.5, 0.083, 0.333) | −0.4262 | 0.8373 | 3.5272 | 3.6515 | 3.8247 |
| (0, 0.25, 0.25) | −0.4232 | 0.3042 | 2.9541 | 3.5516 | 4.2369 |
| (0, 0.5, 0.167) | −0.5283 | 0.2962 | 2.9548 | 3.2013 | 4.3183 |
| (0.5, 0.083, −0.333) | −0.4266 | 0.8356 | 3.5108 | 3.6886 | 3.8194 |
| (0.5, 0, 0.25) | −0.4241 | 0.8355 | 3.5159 | 3.6865 | 3.8315 |
| (0, 0.417, 0.083) | −0.4879 | 0.2959 | 2.9553 | 3.1500 | 4.3362 |
| (0.5, 0.083, 0.25) | −0.4271 | 0.8348 | 3.5191 | 3.6676 | 3.8317 |
| (0, 0.25, 0.167) | −0.4021 | 0.3026 | 2.9560 | 3.4227 | 4.2364 |
| (0.5, 0.167, 0.417) | −0.4310 | 0.8344 | 3.5429 | 3.6229 | 3.7945 |
| (0.5, 0.167, 0.5) | −0.4319 | 0.8341 | 3.5219 | 3.6515 | 3.7925 |
| (0.5, 0.167, 0.333) | −0.4315 | 0.8333 | 3.5440 | 3.6192 | 3.8088 |
| (0, 0.167, 0.333) | −0.4353 | 0.3077 | 2.9575 | 3.6453 | 4.2101 |
| (0, 0.167, 0.25) | −0.3983 | 0.3067 | 2.9577 | 3.5847 | 4.1951 |
| (0.5, 0.083, −0.25) | −0.4251 | 0.8327 | 3.5190 | 3.6829 | 3.8288 |
| (0.5, 0.167, −0.417) | −0.4327 | 0.8326 | 3.5085 | 3.6722 | 3.8020 |
| (0.5, 0, 0.167) | −0.4241 | 0.8325 | 3.5219 | 3.6844 | 3.8431 |
| (0, 0.5, 0.083) | −0.5185 | 0.2947 | 2.9585 | 3.1103 | 4.3480 |
| (0, 0.25, 0.333) | −0.4567 | 0.3057 | 2.9588 | 3.6560 | 4.2298 |
| (0.5, 0.083, 0.167) | −0.4281 | 0.8318 | 3.5161 | 3.6783 | 3.8376 |
| (0, 0.083, 0.417) | −0.4658 | 0.3097 | 2.9589 | 3.5913 | 4.2008 |
| (0, 0, 0.5) | −0.4826 | 0.3103 | 2.9590 | 3.5561 | 4.1981 |
| (0, 0.083, 0.333) | −0.4287 | 0.3092 | 2.9594 | 3.5847 | 4.1993 |
| (0.5, 0.167, 0.25) | −0.4334 | 0.8311 | 3.5255 | 3.6400 | 3.8226 |
| (0, 0, 0.417) | −0.4702 | 0.3101 | 2.9601 | 3.5412 | 4.1971 |
| (0.5, 0, 0.083) | −0.4243 | 0.8302 | 3.5310 | 3.6748 | 3.8549 |
| (0.5, 0.167, −0.333) | −0.4318 | 0.8300 | 3.5101 | 3.6754 | 3.8093 |
| (0.5, 0.083, −0.167) | −0.4241 | 0.8299 | 3.5321 | 3.6664 | 3.8391 |
| (0, 0.083, 0.5) | −0.4891 | 0.3099 | 2.9609 | 3.5588 | 4.1982 |
| (0, 0.167, 0.417) | −0.4753 | 0.3085 | 2.9612 | 3.6377 | 4.2072 |
| (0.5, 0, 0) | −0.4245 | 0.8294 | 3.5359 | 3.6691 | 3.8592 |
| (0.5, 0.083, 0.083) | −0.4279 | 0.8293 | 3.5214 | 3.6759 | 3.8425 |
| (0.5, 0.167, 0.167) | −0.4351 | 0.8282 | 3.5126 | 3.6577 | 3.8248 |
| (0, 0.333, 0.333) | −0.4875 | 0.3037 | 2.9625 | 3.6152 | 4.2526 |
| (0.5, 0.083, −0.083) | −0.4247 | 0.8281 | 3.5398 | 3.6558 | 3.8442 |
| (0.5, 0.25, 0.417) | −0.4385 | 0.8279 | 3.5442 | 3.6130 | 3.7692 |
| (0.5, 0.083, 0) | −0.4264 | 0.8278 | 3.5330 | 3.6632 | 3.8449 |
| (0.5, 0.25, 0.5) | −0.4392 | 0.8273 | 3.5221 | 3.6391 | 3.7702 |
| (0.5, 0.167, −0.25) | −0.4298 | 0.8271 | 3.5244 | 3.6610 | 3.8097 |
| (0.5, 0.25, 0.333) | −0.4395 | 0.8271 | 3.5469 | 3.6011 | 3.7874 |
| (0, 0, 0.333) | −0.4392 | 0.3096 | 2.9636 | 3.5036 | 4.1938 |
| (0, 0.083, 0.25) | −0.3908 | 0.3085 | 2.9639 | 3.5432 | 4.1719 |
| (0, 0.083, −0.417) | −0.4887 | 0.3096 | 2.9639 | 3.4986 | 4.1936 |
| (0, 0.167, 0.167) | −0.3732 | 0.3056 | 2.9641 | 3.4855 | 4.1331 |
| (0, 0.5, 0) | −0.5146 | 0.2942 | 2.9645 | 3.0741 | 4.3566 |
| (0.5, 0.167, 0.083) | −0.4347 | 0.8255 | 3.5122 | 3.6630 | 3.8172 |
| (0.5, 0.25, −0.417) | −0.4400 | 0.8255 | 3.5082 | 3.6486 | 3.7861 |
| (0.5, 0.25, 0.25) | −0.4418 | 0.8253 | 3.5240 | 3.6192 | 3.7965 |
| (0, 0.167, 0.5) | −0.5063 | 0.3088 | 2.9658 | 3.5695 | 4.1977 |
| (0.5, 0.167, −0.167) | −0.4286 | 0.8247 | 3.5432 | 3.6379 | 3.8060 |
| (0, 0.25, 0.083) | −0.3981 | 0.3012 | 2.9662 | 3.3076 | 4.2012 |
| (0, 0.25, 0.417) | −0.4947 | 0.3069 | 2.9662 | 3.6724 | 4.2165 |
| (0, 0.417, 0) | −0.4969 | 0.2949 | 2.9663 | 3.0944 | 4.3358 |
| (0.5, 0.167, 0) | −0.4322 | 0.8238 | 3.5257 | 3.6522 | 3.8066 |
| (0.5, 0.167, −0.083) | −0.4295 | 0.8234 | 3.5445 | 3.6339 | 3.8025 |
| (0.5, 0.25, −0.333) | −0.4394 | 0.8230 | 3.5091 | 3.6453 | 3.7912 |
| (0.5, 0.25, 0.167) | −0.4438 | 0.8228 | 3.5075 | 3.6382 | 3.7888 |
| (0, 0.083, −0.333) | −0.4656 | 0.3088 | 2.9679 | 3.4319 | 4.1882 |
| (0, 0.167, −0.417) | −0.5167 | 0.3082 | 2.9689 | 3.4759 | 4.1861 |
| (0.5, 0.333, 0.417) | −0.4469 | 0.8211 | 3.5288 | 3.6147 | 3.7631 |
| (0.5, 0.333, 0.333) | −0.4481 | 0.8205 | 3.5234 | 3.6019 | 3.7774 |
| (0.5, 0.333, 0.5) | −0.4471 | 0.8205 | 3.5203 | 3.6266 | 3.7570 |
| (0, 0, 0.25) | −0.4021 | 0.3089 | 2.9702 | 3.4580 | 4.1615 |
| (0.5, 0.25, −0.25) | −0.4376 | 0.8204 | 3.5226 | 3.6330 | 3.7844 |
| (0, 0.333, −0.167) | −0.5186 | 0.2974 | 2.9704 | 3.1921 | 4.1367 |
| (0.5, 0.25, 0.083) | −0.4434 | 0.8202 | 3.5044 | 3.6506 | 3.7737 |
| (0, 0.167, −0.333) | −0.5028 | 0.3068 | 2.9705 | 3.3874 | 4.1742 |
| (0, 0.5, 0.333) | −0.5505 | 0.3012 | 2.9711 | 3.4843 | 4.1778 |
| (0.5, 0.333, 0.25) | −0.4503 | 0.8190 | 3.5077 | 3.6075 | 3.7659 |
| (0.5, 0.333, −0.417) | −0.4477 | 0.8188 | 3.5094 | 3.6214 | 3.7677 |
| (0, 0.333, 0) | −0.4566 | 0.2968 | 2.9719 | 3.1500 | 4.2729 |
| (0, 0.25, 0.5) | −0.5276 | 0.3073 | 2.9722 | 3.5935 | 4.1937 |
| (0.5, 0.25, −0.167) | −0.4366 | 0.8184 | 3.5388 | 3.6210 | 3.7690 |
| (0.5, 0.25, 0) | −0.4406 | 0.8183 | 3.5156 | 3.6500 | 3.7553 |
| (0, 0.333, −0.333) | −0.5651 | 0.3024 | 2.9729 | 3.3912 | 4.1178 |
| (0.5, 0.25, −0.083) | −0.4377 | 0.8176 | 3.5344 | 3.6316 | 3.7531 |
| (0, 0.083, 0.167) | −0.3618 | 0.3078 | 2.9731 | 3.4803 | 4.0665 |
| (0.5, 0.333, 0.167) | −0.4520 | 0.8170 | 3.4974 | 3.6238 | 3.7491 |
| (0.5, 0.333, −0.333) | −0.4476 | 0.8166 | 3.5048 | 3.6111 | 3.7724 |
| (0.5, 0.417, 0.417) | −0.4534 | 0.8157 | 3.5140 | 3.6062 | 3.7885 |
| (0.5, 0.417, 0.5) | −0.4531 | 0.8154 | 3.5163 | 3.6152 | 3.7711 |
| (0.5, 0.417, 0.333) | −0.4546 | 0.8151 | 3.5024 | 3.5914 | 3.7799 |
| (0.5, 0.333, 0.083) | −0.4517 | 0.8148 | 3.4969 | 3.6448 | 3.7325 |
| (0, 0.167, 0.083) | −0.3647 | 0.3045 | 2.9761 | 3.3831 | 4.0610 |
| (0.5, 0.333, −0.25) | −0.4467 | 0.8144 | 3.5092 | 3.6032 | 3.7750 |
| (0.5, 0.417, −0.417) | −0.4536 | 0.8143 | 3.5089 | 3.6020 | 3.7670 |
| (0.5, 0.417, 0.25) | −0.4564 | 0.8137 | 3.4900 | 3.5909 | 3.7568 |
| (0.5, 0.5, 0.5) | −0.4554 | 0.8135 | 3.5142 | 3.6096 | 3.7986 |
| (0.5, 0.333, 0) | −0.4496 | 0.8131 | 3.5041 | 3.6588 | 3.7162 |
| (0.5, 0.5, 0.417) | −0.4559 | 0.8131 | 3.5083 | 3.5973 | 3.7902 |
| (0.5, 0.333, −0.167) | −0.4462 | 0.8129 | 3.5159 | 3.6080 | 3.7684 |
| (0.5, 0.417, −0.333) | −0.4542 | 0.8126 | 3.4981 | 3.5863 | 3.7661 |
| (0.5, 0.333, −0.083) | −0.4473 | 0.8124 | 3.5134 | 3.6346 | 3.7374 |
| (0, 0.333, 0.5) | −0.5455 | 0.3057 | 2.9783 | 3.6324 | 4.1815 |
| (0.5, 0.5, 0.333) | −0.4570 | 0.8121 | 3.4945 | 3.5808 | 3.7735 |
| (0.5, 0.417, 0.167) | −0.4576 | 0.8121 | 3.4861 | 3.6050 | 3.7446 |
| (0.5, 0.417, −0.25) | −0.4544 | 0.8109 | 3.4926 | 3.5806 | 3.7733 |
| (0, 0, 0.167) | −0.3693 | 0.3083 | 2.9799 | 3.4167 | 4.0526 |
| (0.5, 0.5, 0.25) | −0.4581 | 0.8107 | 3.4839 | 3.5769 | 3.7654 |
| (0.5, 0.417, 0.083) | −0.4574 | 0.8106 | 3.4895 | 3.6302 | 3.7385 |
| (0.5, 0.417, −0.167) | −0.4545 | 0.8096 | 3.4940 | 3.5910 | 3.7920 |
| (0.5, 0.417, 0) | −0.4563 | 0.8095 | 3.4941 | 3.6448 | 3.7434 |
| (0.5, 0.5, 0.167) | −0.4587 | 0.8094 | 3.4831 | 3.5890 | 3.7734 |
| (0, 0.167, −0.167) | −0.4330 | 0.3037 | 2.9814 | 3.2773 | 4.0307 |
| (0.5, 0.417, −0.083) | −0.4551 | 0.8091 | 3.4958 | 3.6196 | 3.7828 |
| (0.5, 0.5, 0.083) | −0.4588 | 0.8085 | 3.4875 | 3.6156 | 3.7913 |
| (0.5, 0.5, 0) | −0.4589 | 0.8082 | 3.4899 | 3.6342 | 3.8044 |
| (0.417, 0, 0.5) | −0.4258 | 0.8076 | 3.4842 | 3.6476 | 3.8268 |
| (0.083, −0.417, −0.083) | −0.4843 | 0.3341 | 2.9831 | 3.1376 | 4.3021 |
| (0.083, 0.5, −0.083) | −0.5092 | 0.3326 | 2.9836 | 3.1056 | 4.3171 |
| (0.417, 0, 0.417) | −0.4290 | 0.8070 | 3.5115 | 3.6403 | 3.8333 |
| (0.417, −0.083, 0.5) | −0.4206 | 0.8070 | 3.5324 | 3.6262 | 3.8486 |
| (0.417, 0, −0.417) | −0.4217 | 0.8068 | 3.4552 | 3.6615 | 3.8202 |
| (0.417, −0.083, −0.417) | −0.4161 | 0.8068 | 3.4973 | 3.6415 | 3.8420 |
| (0, 0.5, 0.5) | −0.5593 | 0.3042 | 2.9846 | 3.6982 | 4.0978 |
| (0.417, −0.083, 0.417) | −0.4254 | 0.8055 | 3.5521 | 3.6236 | 3.8468 |
| (0.083, 0.417, 0) | −0.4931 | 0.3332 | 2.9855 | 3.1318 | 4.2920 |
| (0.417, 0, 0.333) | −0.4307 | 0.8051 | 3.5302 | 3.6373 | 3.8408 |
| (0.417, −0.083, −0.333) | −0.4140 | 0.8051 | 3.4598 | 3.6637 | 3.8303 |
| (0.417, 0, −0.333) | −0.4179 | 0.8049 | 3.4325 | 3.6783 | 3.8144 |
| (0.083, 0.5, 0) | −0.5110 | 0.3325 | 2.9859 | 3.1032 | 4.3206 |
| (0.417, 0.083, 0.417) | −0.4366 | 0.8047 | 3.4784 | 3.6480 | 3.7939 |
| (0.417, 0.083, 0.5) | −0.4353 | 0.8045 | 3.4442 | 3.6556 | 3.7883 |
| (0.417, 0.083, 0.333) | −0.4362 | 0.8036 | 3.5109 | 3.6407 | 3.8131 |
| (0.417, 0.083, −0.417) | −0.4321 | 0.8034 | 3.4175 | 3.6639 | 3.7954 |
| (0.417, −0.167, −0.417) | −0.4174 | 0.8034 | 3.5201 | 3.6270 | 3.8409 |
| (0.083, −0.25, −0.333) | −0.4345 | 0.3449 | 2.9874 | 3.6216 | 4.1682 |
| (0.083, 0.25, 0.25) | −0.4453 | 0.3430 | 2.9875 | 3.6164 | 4.1829 |
| (0.417, −0.167, 0.5) | −0.4217 | 0.8028 | 3.5614 | 3.6105 | 3.8473 |
| (0, 0.167, 0) | −0.3737 | 0.3037 | 2.9879 | 3.3044 | 4.0108 |
| (0.417, −0.083, 0.333) | −0.4291 | 0.8027 | 3.5508 | 3.6289 | 3.8407 |
| (0.417, 0, 0.25) | −0.4306 | 0.8023 | 3.5354 | 3.6349 | 3.8538 |
| (0.417, 0, −0.25) | −0.4156 | 0.8023 | 3.4218 | 3.6919 | 3.8120 |
| (0.417, −0.083, −0.25) | −0.4152 | 0.8023 | 3.4303 | 3.6823 | 3.8203 |
| (0.417, −0.167, −0.333) | −0.4168 | 0.8022 | 3.4721 | 3.6489 | 3.8256 |
| (0.083, −0.25, −0.167) | −0.3980 | 0.3423 | 2.9889 | 3.3805 | 4.1955 |
| (0.417, 0.083, 0.25) | −0.4339 | 0.8016 | 3.5355 | 3.6309 | 3.8414 |
| (0.417, 0.083, −0.333) | −0.4269 | 0.8016 | 3.4057 | 3.6731 | 3.8061 |
| (0.083, 0.25, 0.083) | −0.4080 | 0.3401 | 2.9893 | 3.3727 | 4.1757 |
| (0.083, 0.167, 0.25) | −0.4228 | 0.3456 | 2.9900 | 3.6257 | 4.1633 |
| (0.417, −0.167, 0.417) | −0.4270 | 0.8005 | 3.5714 | 3.6156 | 3.8387 |
| (0.083, −0.167, −0.333) | −0.4142 | 0.3478 | 2.9905 | 3.6295 | 4.1439 |
| (0.417, −0.167, −0.25) | −0.4207 | 0.7995 | 3.4305 | 3.6630 | 3.8160 |
| (0.417, 0, −0.167) | −0.4154 | 0.7994 | 3.4247 | 3.6942 | 3.8198 |
| (0.417, 0.083, −0.25) | −0.4210 | 0.7994 | 3.4112 | 3.6814 | 3.8141 |
| (0.417, 0, 0.167) | −0.4286 | 0.7993 | 3.5241 | 3.6361 | 3.8679 |
| (0.417, 0.167, 0.417) | −0.4455 | 0.7992 | 3.4573 | 3.6514 | 3.7493 |
| (0.417, −0.083, 0.25) | −0.4311 | 0.7992 | 3.5313 | 3.6350 | 3.8354 |
| (0.417, 0.083, 0.167) | −0.4294 | 0.7991 | 3.5465 | 3.6208 | 3.8707 |
| (0.417, −0.083, −0.167) | −0.4194 | 0.7989 | 3.4140 | 3.6878 | 3.8190 |
| (0.083, 0.167, 0.167) | −0.3936 | 0.3445 | 2.9918 | 3.5440 | 4.1432 |
| (0.417, 0.167, 0.333) | −0.4436 | 0.7988 | 3.4941 | 3.6452 | 3.7784 |
| (0.417, 0.167, 0.5) | −0.4459 | 0.7988 | 3.4203 | 3.6438 | 3.7590 |
| (0.083, −0.167, −0.25) | −0.3854 | 0.3470 | 2.9923 | 3.5492 | 4.1372 |

BoltzTraP2 returned 0.8405 eV for the valence band's top and 2.9502 eV for the conduction band's bottom. Their difference is a gap of 2.110 eV, against 2.189 eV in the run that relaxed the cell, which had rVV10 and other settings. A semilocal gap is too narrow, and a hybrid functional widens it by mixing in exact exchange. In separate runs in our DFT code, the dielectric-dependent hybrid of r²SCAN made this state's gap 1.576 eV wider than r²SCAN did, so for transport the two sides were moved that much further apart. That matters only for carriers that heat excites across it, and leaves the masses as they are.

A series can swing between its points, so 40 further k-points beside the edges were calculated and kept out of the fit:

| k | V1 calculated | V1 fitted | C1 calculated | C1 fitted |
| --- | --- | --- | --- | --- |
| (−0.005, 0.007, −0.483) | 0.3104 | 0.3104 | 2.9592 | 2.9592 |
| (0.026, −0.019, 0.482) | 0.3143 | 0.3143 | 2.9626 | 2.9626 |
| (0.016, 0.047, 0.452) | 0.3116 | 0.3116 | 2.9604 | 2.9603 |
| (0.068, −0.038, 0.373) | 0.3361 | 0.3361 | 2.9847 | 2.9847 |
| (−0.005, 0.174, 0.35) | 0.3079 | 0.3079 | 2.9581 | 2.9581 |
| (0.026, 0.148, 0.316) | 0.3118 | 0.3118 | 2.9609 | 2.9609 |
| (0.016, 0.214, 0.285) | 0.3073 | 0.3074 | 2.9572 | 2.9572 |
| (0.068, 0.129, 0.206) | 0.3334 | 0.3334 | 2.9827 | 2.9827 |
| (−0.005, 0.341, 0.183) | 0.3001 | 0.3001 | 2.9510 | 2.9509 |
| (0.026, 0.315, 0.149) | 0.3039 | 0.3039 | 2.9552 | 2.9555 |
| (0.016, 0.381, 0.119) | 0.2989 | 0.2990 | 2.9530 | 2.9529 |
| (0.068, 0.295, 0.04) | 0.3249 | 0.3249 | 2.9813 | 2.9817 |
| (−0.005, 0.341, 0.35) | 0.3040 | 0.3040 | 2.9648 | 2.9648 |
| (0.026, 0.315, 0.316) | 0.3077 | 0.3077 | 2.9642 | 2.9642 |
| (0.016, 0.381, 0.285) | 0.3031 | 0.3032 | 2.9612 | 2.9610 |
| (0.068, 0.295, 0.206) | 0.3281 | 0.3281 | 2.9736 | 2.9741 |
| (−0.005, −0.493, 0.183) | 0.2967 | 0.2967 | 2.9556 | 2.9557 |
| (0.026, 0.481, 0.149) | 0.3001 | 0.3001 | 2.9567 | 2.9567 |
| (0.016, −0.453, 0.119) | 0.2967 | 0.2967 | 2.9610 | 2.9612 |
| (0.068, 0.462, 0.04) | 0.3206 | 0.3206 | 2.9745 | 2.9753 |
| (0.495, 0.007, 0.183) | 0.8330 | 0.8330 | 3.5238 | 3.5238 |
| (−0.474, −0.019, 0.149) | 0.8284 | 0.8284 | 3.5020 | 3.5025 |
| (−0.484, 0.047, 0.119) | 0.8296 | 0.8297 | 3.5053 | 3.5054 |
| (−0.432, −0.038, 0.04) | 0.8072 | 0.8072 | 3.4888 | 3.4895 |
| (0.495, 0.007, 0.35) | 0.8386 | 0.8386 | 3.5199 | 3.5197 |
| (−0.474, −0.019, 0.316) | 0.8340 | 0.8340 | 3.4887 | 3.4889 |
| (−0.484, 0.047, 0.285) | 0.8355 | 0.8355 | 3.5049 | 3.5060 |
| (−0.432, −0.038, 0.206) | 0.8107 | 0.8107 | 3.4419 | 3.4420 |
| (0.495, 0.007, −0.483) | 0.8407 | 0.8406 | 3.5215 | 3.5216 |
| (−0.474, −0.019, 0.482) | 0.8372 | 0.8372 | 3.5108 | 3.5118 |
| (−0.484, 0.047, 0.452) | 0.8390 | 0.8390 | 3.5262 | 3.5253 |
| (−0.432, −0.038, 0.373) | 0.8157 | 0.8157 | 3.4433 | 3.4438 |
| (0.495, 0.174, 0.35) | 0.8329 | 0.8329 | 3.5481 | 3.5469 |
| (−0.474, 0.148, 0.316) | 0.8312 | 0.8312 | 3.5183 | 3.5242 |
| (−0.484, 0.214, 0.285) | 0.8281 | 0.8281 | 3.5191 | 3.5276 |
| (−0.432, 0.129, 0.206) | 0.8098 | 0.8098 | 3.4355 | 3.4374 |
| (0.495, 0.174, −0.483) | 0.8331 | 0.8331 | 3.5119 | 3.5131 |
| (−0.474, 0.148, 0.482) | 0.8329 | 0.8329 | 3.5523 | 3.5440 |
| (−0.484, 0.214, 0.452) | 0.8301 | 0.8301 | 3.5532 | 3.5436 |
| (−0.432, 0.129, 0.373) | 0.8152 | 0.8153 | 3.5049 | 3.5048 |

Over all the bands, weighted by how near each level is to its edge, the root mean square miss is 0.3 meV. The series overshoots the calculated edges by 1 meV at most.

#### Valleys and band edges

A valley is a minimum of a band's distance from the gap. Minima with a barrier of under 15 meV between them count as one valley, which is placed at a point of symmetry if it holds one, and its depth is that of its lowest point. These lie within 0.3 eV of their edge. Copies are those that symmetry makes, less any that are joined in that way, and more copies or bands hold more carriers at the same energy.

| Carriers | k | Depth (eV) | Copies | Bands |
| --- | --- | --- | --- | --- |
| holes | (0.5, 0, 0.5) | 0.000 | 1 | 1 |
| electrons | (0, 0, 0.5) | 0.000 | 1 | 1 |
| electrons | (0, 0.5, 0) | 0.124 | 1 | 1 |

The highest valence band is 0.55 eV wide among the calculated points, and the lowest conduction band 0.62 eV.

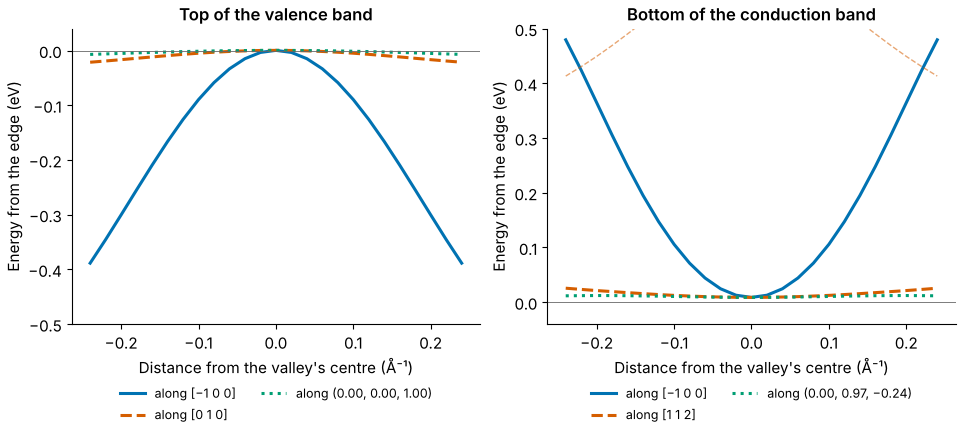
The interpolated bands of state S5 of KRb4Mg9Au4H27 near each edge, in r²SCAN, along the three principal axes of that side's conductivity. Thick lines are the band at the edge, and thin ones any of the next three that come into view. The two panels have their own scales.

The band at the holes' edge, in eV from that edge, through k = (0.5, 0, 0.5):

| Distance (Å⁻¹) | Along [−1 0 0] | Along [0 1 0] | Along (0.00, 0.00, 1.00) |
| --- | --- | --- | --- |
| −0.24 | −0.3886 | −0.0214 | −0.0071 |
| −0.22 | −0.3455 | −0.0191 | −0.0062 |
| −0.20 | −0.3004 | −0.0167 | −0.0053 |
| −0.18 | −0.2547 | −0.0142 | −0.0043 |
| −0.16 | −0.2096 | −0.0117 | −0.0035 |
| −0.14 | −0.1663 | −0.0093 | −0.0027 |
| −0.12 | −0.1260 | −0.0070 | −0.0019 |
| −0.10 | −0.0897 | −0.0049 | −0.0013 |
| −0.08 | −0.0586 | −0.0031 | −0.0007 |
| −0.06 | −0.0334 | −0.0017 | −0.0003 |
| −0.04 | −0.0149 | −0.0006 | 0.0000 |
| −0.02 | −0.0035 | 0.0001 | 0.0002 |
| 0.00 | 0.0003 | 0.0003 | 0.0003 |
| 0.02 | −0.0035 | 0.0001 | 0.0002 |
| 0.04 | −0.0149 | −0.0006 | 0.0000 |
| 0.06 | −0.0334 | −0.0017 | −0.0003 |
| 0.08 | −0.0586 | −0.0031 | −0.0007 |
| 0.10 | −0.0897 | −0.0049 | −0.0013 |
| 0.12 | −0.1260 | −0.0070 | −0.0019 |
| 0.14 | −0.1663 | −0.0093 | −0.0027 |
| 0.16 | −0.2096 | −0.0117 | −0.0035 |
| 0.18 | −0.2547 | −0.0142 | −0.0043 |
| 0.20 | −0.3004 | −0.0167 | −0.0053 |
| 0.22 | −0.3455 | −0.0191 | −0.0062 |
| 0.24 | −0.3886 | −0.0214 | −0.0071 |

Its rise is its mean move away from the gap at ±0.04 Å⁻¹, and a parabola has m/mₑ = 3.81 eV Å² × k² over that rise. These masses are the fitted series' at this one point, and the next section's average over all the warm carriers.

| Along | Rise (meV) | Mass (mₑ) |
| --- | --- | --- |
| [−1 0 0] | 15.20 | 0.40 |
| [0 1 0] | 0.90 | 6.8 |
| (0.00, 0.00, 1.00) | 0.30 | 20 |

The band at the electrons' edge, in eV from that edge, through k = (0, 0, 0.5):

| Distance (Å⁻¹) | Along [−1 0 0] | Along [1 1 2] | Along (0.00, 0.97, −0.24) |
| --- | --- | --- | --- |
| −0.24 | 0.4796 | 0.0256 | 0.0117 |
| −0.22 | 0.4240 | 0.0234 | 0.0120 |
| −0.20 | 0.3647 | 0.0213 | 0.0122 |
| −0.18 | 0.3052 | 0.0194 | 0.0121 |
| −0.16 | 0.2480 | 0.0175 | 0.0119 |
| −0.14 | 0.1949 | 0.0157 | 0.0115 |
| −0.12 | 0.1472 | 0.0140 | 0.0111 |
| −0.10 | 0.1058 | 0.0125 | 0.0105 |
| −0.08 | 0.0714 | 0.0113 | 0.0100 |
| −0.06 | 0.0442 | 0.0102 | 0.0095 |
| −0.04 | 0.0246 | 0.0095 | 0.0091 |
| −0.02 | 0.0128 | 0.0090 | 0.0089 |
| 0.00 | 0.0088 | 0.0088 | 0.0088 |
| 0.02 | 0.0128 | 0.0090 | 0.0089 |
| 0.04 | 0.0246 | 0.0095 | 0.0091 |
| 0.06 | 0.0442 | 0.0102 | 0.0095 |
| 0.08 | 0.0714 | 0.0113 | 0.0100 |
| 0.10 | 0.1058 | 0.0125 | 0.0105 |
| 0.12 | 0.1472 | 0.0140 | 0.0111 |
| 0.14 | 0.1949 | 0.0157 | 0.0115 |
| 0.16 | 0.2480 | 0.0175 | 0.0119 |
| 0.18 | 0.3052 | 0.0194 | 0.0121 |
| 0.20 | 0.3647 | 0.0213 | 0.0122 |
| 0.22 | 0.4240 | 0.0234 | 0.0120 |
| 0.24 | 0.4796 | 0.0256 | 0.0117 |

Its rises and masses are found in the same way.

| Along | Rise (meV) | Mass (mₑ) |
| --- | --- | --- |
| [−1 0 0] | 15.80 | 0.39 |
| [1 1 2] | 0.70 | 8.7 |
| (0.00, 0.97, −0.24) | 0.30 | 20 |

#### Effective masses

The mass that counts for conduction averages over every valley and band that the carriers occupy. With one time τ between collisions, σ = ne²τ/m, so the calculated σ/τ and n give the tensor 1/m without any knowledge of τ.

For holes at 300 K, BoltzTraP2 returned these densities and conductivities, with σ/τ in 10¹⁶ S/(m s):

| Fermi level into the band (eV) | Holes per cm³ | xx | xy | xz | yy | yz | zz |
| --- | --- | --- | --- | --- | --- | --- | --- |
| −0.250 | 1.34×10¹⁶ | 0.0889 | −0.0001 | 0.0000 | 0.0013 | 0.0000 | 0.0002 |
| −0.230 | 2.91×10¹⁶ | 0.1926 | −0.0002 | −0.0001 | 0.0028 | 0.0000 | 0.0004 |
| −0.210 | 6.31×10¹⁶ | 0.4174 | −0.0005 | −0.0002 | 0.0060 | 0.0000 | 0.0008 |
| −0.190 | 1.37×10¹⁷ | 0.9047 | −0.0011 | −0.0005 | 0.0130 | 0.0000 | 0.0017 |
| −0.170 | 2.96×10¹⁷ | 1.9604 | −0.0024 | −0.0010 | 0.0282 | −0.0001 | 0.0036 |
| −0.150 | 6.42×10¹⁷ | 4.2464 | −0.0053 | −0.0021 | 0.0610 | −0.0002 | 0.0079 |
| −0.130 | 1.39×10¹⁸ | 9.1903 | −0.0114 | −0.0046 | 0.1319 | −0.0004 | 0.0170 |
| −0.110 | 3.00×10¹⁸ | 19.8541 | −0.0244 | −0.0098 | 0.2842 | −0.0009 | 0.0367 |
| −0.090 | 6.46×10¹⁸ | 42.7260 | −0.0519 | −0.0208 | 0.6079 | −0.0021 | 0.0784 |
| −0.070 | 1.38×10¹⁹ | 91.1970 | −0.1078 | −0.0430 | 1.2809 | −0.0045 | 0.1647 |
| −0.050 | 2.90×10¹⁹ | 191.4090 | −0.2137 | −0.0846 | 2.6176 | −0.0096 | 0.3345 |
| −0.030 | 5.90×10¹⁹ | 388.7900 | −0.3863 | −0.1501 | 5.0392 | −0.0201 | 0.6369 |

Between those rows, the 1.0×10¹⁷ holes per cm³ of a net doping of 10¹⁷ have this σ/τ, in the same unit:

```
    0.6612    -0.0008    -0.0003
   -0.0008     0.0095     0.0000
   -0.0003     0.0000     0.0012
```

Dividing by ne²/mₑ = 0.2818, also in that unit, gives 1/m in 1/mₑ:

```
    2.346    -0.003    -0.001
   -0.003     0.034     0.000
   -0.001     0.000     0.004
```

Its principal masses are 0.43 along [1 0 0], 30 along [0 1 0] and over 30 along (0.00, 0.00, 1.00). The conductivity mass of grains side by side is their harmonic mean, 1.26 mₑ. The Fermi level lies 0.198 eV from the edge, inside the gap, where one parabolic band of free electrons would hold 1.18×10¹⁶ per cm³. The density-of-states mass is therefore (1.00×10¹⁷/1.18×10¹⁶)^(2/3) = 4.16 mₑ.

With four different tenths of the k-points left out of the fit, though never the two at the edges, the conductivity mass is 1.258, 1.258, 1.258 and 1.258. Its largest change, 1.2×10⁻⁴ mₑ, is taken as the error from the sampling.

For electrons at 300 K, BoltzTraP2 returned these densities and conductivities, with σ/τ in 10¹⁶ S/(m s):

| Fermi level into the band (eV) | Electrons per cm³ | xx | xy | xz | yy | yz | zz |
| --- | --- | --- | --- | --- | --- | --- | --- |
| −0.250 | 1.37×10¹⁶ | 0.0780 | 0.0002 | 0.0000 | 0.0012 | 0.0002 | 0.0019 |
| −0.230 | 2.97×10¹⁶ | 0.1691 | 0.0004 | 0.0000 | 0.0025 | 0.0004 | 0.0041 |
| −0.210 | 6.44×10¹⁶ | 0.3666 | 0.0009 | −0.0001 | 0.0054 | 0.0009 | 0.0088 |
| −0.190 | 1.40×10¹⁷ | 0.7945 | 0.0020 | −0.0002 | 0.0118 | 0.0019 | 0.0191 |
| −0.170 | 3.03×10¹⁷ | 1.7217 | 0.0044 | −0.0004 | 0.0255 | 0.0042 | 0.0414 |
| −0.150 | 6.55×10¹⁷ | 3.7295 | 0.0094 | −0.0008 | 0.0552 | 0.0090 | 0.0896 |
| −0.130 | 1.42×10¹⁸ | 8.0723 | 0.0204 | −0.0017 | 0.1193 | 0.0194 | 0.1936 |
| −0.110 | 3.07×10¹⁸ | 17.4415 | 0.0439 | −0.0036 | 0.2572 | 0.0418 | 0.4172 |
| −0.090 | 6.60×10¹⁸ | 37.5465 | 0.0941 | −0.0078 | 0.5512 | 0.0889 | 0.8927 |
| −0.070 | 1.41×10¹⁹ | 80.1967 | 0.1988 | −0.0167 | 1.1662 | 0.1857 | 1.8826 |
| −0.050 | 2.97×10¹⁹ | 168.5560 | 0.4088 | −0.0349 | 2.4037 | 0.3716 | 3.8531 |
| −0.030 | 6.06×10¹⁹ | 343.2800 | 0.7978 | −0.0712 | 4.7115 | 0.6816 | 7.4426 |

Between those rows, the 1.0×10¹⁷ electrons per cm³ of a net doping of 10¹⁷ have this σ/τ, in the same unit:

```
    0.5692     0.0014    -0.0001
    0.0014     0.0084     0.0014
   -0.0001     0.0014     0.0137
```

Dividing by ne²/mₑ = 0.2818, also in that unit, gives 1/m in 1/mₑ:

```
    2.020     0.005     0.000
    0.005     0.030     0.005
    0.000     0.005     0.049
```

Its principal masses are 0.50 along [1 0 0], 20 along [1 1 2] and over 30 along (0.00, 0.97, −0.24). The conductivity mass of grains side by side is their harmonic mean, 1.43 mₑ. The Fermi level lies 0.199 eV from the edge, inside the gap, where one parabolic band of free electrons would hold 1.16×10¹⁶ per cm³. The density-of-states mass is therefore (1.00×10¹⁷/1.16×10¹⁶)^(2/3) = 4.22 mₑ.

With four different tenths of the k-points left out of the fit, though never the two at the edges, the conductivity mass is 1.434, 1.431, 1.429 and 1.431. Its largest change, 0.0039 mₑ, is taken as the error from the sampling. BoltzTraP2's four fits and sums, for both carriers, took 12 s on 4 CPUs (Intel Xeon @ 2.80GHz).

Hotter carriers reach further from the edge, where a band is no longer a parabola and other valleys begin:

| Carriers | T (K) | Lightest | Middle | Heaviest | Conductivity mass | Density-of-states mass |
| --- | --- | --- | --- | --- | --- | --- |
| holes | 300 | 0.426 | 29.6 | over 30 | 1.26 | 4.16 |
| holes | 600 | 0.452 | over 30 | over 30 | 1.35 | 3.21 |
| holes | 900 | 0.484 | over 30 | over 30 | 1.44 | 2.66 |
| electrons | 300 | 0.495 | 20.1 | over 30 | 1.43 | 4.22 |
| electrons | 600 | 0.525 | 22.4 | over 30 | 1.52 | 3.34 |
| electrons | 900 | 0.559 | 11.5 | over 30 | 1.58 | 2.81 |

#### The undoped crystal

A band holds carriers as N = 2(m kT/2πħ²)^(3/2) levels at its edge would, with m the density-of-states mass above. Heat then excites nᵢ = √(N_c N_v) exp(−E_g/2kT) of each kind. The gap is 2.110 + 1.576 = 3.686 eV, with the correction from the dielectric-dependent hybrid of r²SCAN, and is kept at its value for atoms at rest. Hybrids differ in how much exact exchange they mix in, and so in the gap. In the calculation of this polymorph's optics, HSE06 widens it by 2.641 − 2.096 = 0.545 eV. That would multiply nᵢ at 300 K by exp((1.576 − 0.545) eV/2kT), which is about 4.6×10⁸, and shows how uncertain nᵢ is.

| T (K) | N_c (per cm³) | N_v (per cm³) | E_g/2kT | nᵢ (per cm³) | Fermi level above the valence top (eV) |
| --- | --- | --- | --- | --- | --- |
| 300 | 2.17×10²⁰ | 2.13×10²⁰ | 71.28 | 2.37×10⁻¹¹ | 1.843 |
| 600 | 4.32×10²⁰ | 4.09×10²⁰ | 35.64 | 1.39×10⁵ | 1.841 |
| 900 | 6.14×10²⁰ | 5.65×10²⁰ | 23.76 | 2.82×10¹⁰ | 1.840 |

### Ordering S2

#### The bands

The cell, in Å, is the one relaxed in r²SCAN+rVV10, with 45 atoms. Tensors below are in its Cartesian frame, directions in square brackets are the nearest short multiples of its vectors, within 8°, and k-points are fractions of its reciprocal vectors.

```
    8.7591    -0.0017    -0.0024
   -0.3329     9.4190     0.0069
   -4.3780    -2.8338     8.0843
```

The density was found in r²SCAN without spin–orbit coupling, in VASP, with plane waves to 500 eV on a 4×3×3 mesh. rVV10, which serves the forces, is left out. The last run stopped on the change in energy, with the density's residual still at 0.048.

VASP printed these iterations, with the energy, its change and the residuals:

```
       N       E                     dE             d eps       ncg     rms          rms(c)
DAV:   1    -0.414234269598E+03   -0.41423E+03   -0.62661E+00  6640   0.173E+01    0.340E+01
DAV:   2    -0.414197934246E+03    0.36335E-01   -0.71022E-01  8224   0.428E+00    0.281E+01
DAV:   3    -0.414267737920E+03   -0.69804E-01   -0.10610E+00  8360   0.506E+00    0.960E+01
DAV:   4    -0.414107730343E+03    0.16001E+00   -0.10169E+00  8016   0.446E+00    0.209E+01
DAV:   5    -0.414147319456E+03   -0.39589E-01   -0.43487E-01  8864   0.136E+00    0.103E+01
DAV:   6    -0.414147601375E+03   -0.28192E-03   -0.23455E-02  8360   0.711E-01    0.739E+00
DAV:   7    -0.414147243535E+03    0.35784E-03   -0.33163E-03  8752   0.229E-01    0.517E+00
DAV:   8    -0.414146985136E+03    0.25840E-03   -0.19808E-03  6880   0.127E-01    0.194E+00
DAV:   9    -0.414147016230E+03   -0.31093E-04   -0.37882E-04  4944   0.975E-02    0.110E+00
DAV:  10    -0.414147187002E+03   -0.17077E-03   -0.13839E-03  6568   0.934E-02    0.215E+00
DAV:  11    -0.414147124270E+03    0.62732E-04   -0.20560E-04  4760   0.746E-02    0.184E+00
DAV:  12    -0.414147050015E+03    0.74255E-04   -0.12883E-04  3736   0.549E-02    0.103E+00
DAV:  13    -0.414147041587E+03    0.84278E-05   -0.11259E-04  3520   0.576E-02    0.477E-01
DAV:  14    -0.414147047876E+03   -0.62887E-05   -0.16596E-05  3048   0.407E-02
   1 F= -.41414705E+03 E0= -.41414705E+03  d E =-.375540E-24
```

Transport needs the bands' slopes within a few kT of each edge, which a uniform mesh smooths over where a valley is narrow. So the levels were found on a 6×6×6 mesh, and its spacing was then halved, up to three times, wherever a band bends sharply near an edge. That gave 373 distinct k-points, 112 of them on the uniform mesh. 1 valence and 5 conduction bands come within 1.2 eV of the edges, and BoltzTraP2 fitted each by a Fourier series that reaches 98 Å in real space. The density, the levels and the fit took 10117 s on 16 CPUs (AMD EPYC).

These are the levels in eV that VASP returned at the 160 k-points that come nearest to either edge, with the nearest first. V1 is the highest valence level and C1 the lowest conduction level.

| k | V1 | C1 | C2 | C3 |
| --- | --- | --- | --- | --- |
| (0.5, 0, 0.5) | 0.8070 | 3.5515 | 3.6666 | 3.7113 |
| (0, 0, 0.5) | 0.2321 | 2.9661 | 3.4973 | 4.2572 |
| (0.5, 0, 0.417) | 0.8058 | 3.5470 | 3.6768 | 3.7160 |
| (0, 0.083, 0.417) | 0.2323 | 2.9675 | 3.5290 | 4.2548 |
| (0.5, 0.083, 0.5) | 0.8050 | 3.5474 | 3.6542 | 3.7238 |
| (0.5, 0.083, 0.417) | 0.8045 | 3.5567 | 3.6451 | 3.7236 |
| (0, 0, 0.417) | 0.2334 | 2.9689 | 3.4810 | 4.2480 |
| (0, 0.083, 0.5) | 0.2318 | 2.9693 | 3.4970 | 4.2565 |
| (0.5, 0.083, −0.417) | 0.8032 | 3.5361 | 3.6750 | 3.7352 |
| (0.5, 0, 0.333) | 0.8025 | 3.5422 | 3.6959 | 3.7295 |
| (0.5, 0.083, 0.333) | 0.8017 | 3.5532 | 3.6558 | 3.7368 |
| (0, 0.167, 0.333) | 0.2324 | 2.9713 | 3.5733 | 4.2433 |
| (0, 0.083, 0.333) | 0.2353 | 2.9713 | 3.5198 | 4.2289 |
| (0, 0.167, 0.417) | 0.2308 | 2.9724 | 3.5669 | 4.2624 |
| (0.5, 0.167, 0.5) | 0.7996 | 3.5421 | 3.6258 | 3.7467 |
| (0.5, 0.167, 0.417) | 0.7996 | 3.5631 | 3.6114 | 3.7314 |
| (0.5, 0.083, −0.333) | 0.7995 | 3.5350 | 3.6967 | 3.7476 |
| (0.5, 0, 0.25) | 0.7979 | 3.5453 | 3.7108 | 3.7483 |
| (0.5, 0.167, 0.333) | 0.7974 | 3.5617 | 3.6204 | 3.7378 |
| (0.5, 0.083, 0.25) | 0.7974 | 3.5485 | 3.6717 | 3.7565 |
| (0.5, 0.167, −0.417) | 0.7973 | 3.5295 | 3.6424 | 3.7700 |
| (0, 0.167, 0.25) | 0.2357 | 2.9758 | 3.5156 | 4.1891 |
| (0, 0.083, −0.417) | 0.2337 | 2.9759 | 3.4350 | 4.2388 |
| (0, 0.25, 0.25) | 0.2307 | 2.9766 | 3.4848 | 4.2542 |
| (0, 0, 0.333) | 0.2371 | 2.9768 | 3.4404 | 4.2164 |
| (0, 0.25, 0.333) | 0.2292 | 2.9771 | 3.5780 | 4.2665 |
| (0, 0.167, 0.5) | 0.2311 | 2.9778 | 3.5002 | 4.2528 |
| (0.5, 0.083, −0.25) | 0.7948 | 3.5445 | 3.7137 | 3.7541 |
| (0.5, 0.167, 0.25) | 0.7934 | 3.5472 | 3.6398 | 3.7544 |
| (0.5, 0, 0.167) | 0.7933 | 3.5564 | 3.7184 | 3.7648 |
| (0.5, 0.167, −0.333) | 0.7933 | 3.5325 | 3.6584 | 3.7781 |
| (0.5, 0.083, 0.167) | 0.7927 | 3.5505 | 3.6847 | 3.7713 |
| (0.5, 0.25, 0.417) | 0.7925 | 3.5595 | 3.5883 | 3.7395 |
| (0, 0.083, 0.25) | 0.2399 | 2.9803 | 3.4760 | 4.1512 |
| (0.5, 0.25, 0.5) | 0.7921 | 3.5434 | 3.5919 | 3.7634 |
| (0, 0.25, 0.417) | 0.2291 | 2.9819 | 3.5902 | 4.2691 |
| (0.5, 0.25, 0.333) | 0.7907 | 3.5481 | 3.6072 | 3.7385 |
| (0.5, 0.083, −0.167) | 0.7904 | 3.5593 | 3.7153 | 3.7587 |
| (0, 0.333, 0.167) | 0.2266 | 2.9826 | 3.2819 | 4.3018 |
| (0.5, 0, 0.083) | 0.7898 | 3.5704 | 3.7170 | 3.7746 |
| (0.5, 0.25, −0.417) | 0.7896 | 3.5301 | 3.6021 | 3.7875 |
| (0.5, 0.167, 0.167) | 0.7888 | 3.5380 | 3.6549 | 3.7631 |
| (0.5, 0.083, 0.083) | 0.7888 | 3.5594 | 3.6923 | 3.7757 |
| (0.5, 0.167, −0.25) | 0.7888 | 3.5461 | 3.6722 | 3.7624 |
| (0.5, 0, 0) | 0.7885 | 3.5774 | 3.7138 | 3.7777 |
| (0.5, 0.083, −0.083) | 0.7875 | 3.5710 | 3.7031 | 3.7655 |
| (0.5, 0.25, 0.25) | 0.7871 | 3.5311 | 3.6237 | 3.7448 |
| (0, 0.083, −0.333) | 0.2374 | 2.9858 | 3.3656 | 4.1944 |
| (0.5, 0.083, 0) | 0.7869 | 3.5700 | 3.6954 | 3.7720 |
| (0, 0.167, −0.417) | 0.2331 | 2.9860 | 3.4063 | 4.2211 |
| (0, 0.167, 0.167) | 0.2396 | 2.9861 | 3.4229 | 4.1118 |
| (0, 0.333, 0.333) | 0.2266 | 2.9868 | 3.5380 | 4.2830 |
| (0.5, 0.25, −0.333) | 0.7857 | 3.5325 | 3.6111 | 3.7858 |
| (0.5, 0.333, 0.417) | 0.7850 | 3.5362 | 3.5862 | 3.7540 |
| (0.5, 0.167, −0.167) | 0.7849 | 3.5608 | 3.6780 | 3.7371 |
| (0.5, 0.167, 0.083) | 0.7848 | 3.5385 | 3.6646 | 3.7601 |
| (0.5, 0.333, 0.5) | 0.7845 | 3.5443 | 3.5680 | 3.7699 |
| (0, 0, 0.25) | 0.2423 | 2.9885 | 3.3921 | 4.1298 |
| (0, 0.25, 0.5) | 0.2301 | 2.9890 | 3.5153 | 4.2412 |
| (0.5, 0.333, 0.333) | 0.7834 | 3.5203 | 3.6005 | 3.7506 |
| (0, 0.417, 0.083) | 0.2219 | 2.9899 | 3.1103 | 4.3366 |
| (0.5, 0.25, 0.167) | 0.7828 | 3.5190 | 3.6360 | 3.7417 |
| (0.5, 0.167, 0) | 0.7826 | 3.5497 | 3.6695 | 3.7454 |
| (0.5, 0.167, −0.083) | 0.7826 | 3.5629 | 3.6737 | 3.7307 |
| (0.5, 0.333, −0.417) | 0.7822 | 3.5341 | 3.5677 | 3.7831 |
| (0.5, 0.25, −0.25) | 0.7816 | 3.5447 | 3.6195 | 3.7579 |
| (0.5, 0.333, 0.25) | 0.7802 | 3.5061 | 3.6078 | 3.7419 |
| (0.5, 0.417, 0.417) | 0.7790 | 3.5179 | 3.5804 | 3.7773 |
| (0.5, 0.25, 0.083) | 0.7789 | 3.5161 | 3.6451 | 3.7322 |
| (0.5, 0.417, 0.5) | 0.7789 | 3.5294 | 3.5699 | 3.7782 |
| (0.5, 0.333, −0.333) | 0.7788 | 3.5291 | 3.5700 | 3.7783 |
| (0.5, 0.25, −0.167) | 0.7782 | 3.5532 | 3.6329 | 3.7182 |
| (0, 0.167, −0.333) | 0.2359 | 2.9952 | 3.3170 | 4.1553 |
| (0.5, 0.417, 0.333) | 0.7774 | 3.5007 | 3.5817 | 3.7712 |
| (0.5, 0.417, −0.417) | 0.7773 | 3.5244 | 3.5605 | 3.7783 |
| (0.5, 0.5, 0.5) | 0.7768 | 3.5222 | 3.5727 | 3.7878 |
| (0.5, 0.25, 0) | 0.7766 | 3.5258 | 3.6534 | 3.7102 |
| (0.5, 0.25, −0.083) | 0.7763 | 3.5437 | 3.6549 | 3.6918 |
| (0.5, 0.333, 0.167) | 0.7762 | 3.4984 | 3.6151 | 3.7299 |
| (0.5, 0.5, 0.417) | 0.7761 | 3.5138 | 3.5697 | 3.7850 |
| (0.5, 0.333, −0.25) | 0.7752 | 3.5331 | 3.5718 | 3.7639 |
| (0.5, 0.417, −0.333) | 0.7745 | 3.5122 | 3.5557 | 3.7742 |
| (0.5, 0.417, 0.25) | 0.7744 | 3.4881 | 3.5805 | 3.7581 |
| (0.5, 0.5, 0.333) | 0.7741 | 3.4977 | 3.5632 | 3.7775 |
| (0, 0.5, 0.083) | 0.2201 | 2.9988 | 3.0677 | 4.3440 |
| (0, 0.5, 0) | 0.2197 | 2.9994 | 3.0395 | 4.3507 |
| (0, 0.5, 0.167) | 0.2212 | 2.9997 | 3.1470 | 4.3187 |
| (0, 0.333, 0.5) | 0.2288 | 2.9998 | 3.5458 | 4.2024 |
| (0.5, 0.333, 0.083) | 0.7727 | 3.4987 | 3.6219 | 3.7207 |
| (0.5, 0.333, −0.167) | 0.7721 | 3.5326 | 3.5849 | 3.7410 |
| (0.5, 0.417, −0.25) | 0.7713 | 3.5068 | 3.5522 | 3.7778 |
| (0.5, 0.5, 0.25) | 0.7711 | 3.4874 | 3.5580 | 3.7771 |
| (0.417, 0, −0.417) | 0.7709 | 3.4756 | 3.6582 | 3.7376 |
| (0.5, 0.417, 0.167) | 0.7708 | 3.4849 | 3.5833 | 3.7520 |
| (0, 0, 0.167) | 0.2475 | 3.0020 | 3.3502 | 4.0187 |
| (0.5, 0.333, 0) | 0.7706 | 3.5073 | 3.6241 | 3.7103 |
| (0.417, 0, 0.5) | 0.7705 | 3.5059 | 3.6538 | 3.7285 |
| (0.5, 0.333, −0.083) | 0.7704 | 3.5212 | 3.6098 | 3.7151 |
| (0.417, −0.083, −0.417) | 0.7702 | 3.5134 | 3.6646 | 3.7460 |
| (0.083, 0, 0.417) | 0.2737 | 3.0027 | 3.5000 | 4.1692 |
| (0, 0.417, 0) | 0.2218 | 3.0030 | 3.0563 | 4.3256 |
| (0.083, −0.083, 0.5) | 0.2742 | 3.0032 | 3.5242 | 4.1654 |
| (0.083, 0, 0.5) | 0.2750 | 3.0034 | 3.4988 | 4.1549 |
| (0.417, 0, −0.333) | 0.7691 | 3.4543 | 3.6642 | 3.7570 |
| (0.417, −0.083, 0.5) | 0.7691 | 3.5523 | 3.6474 | 3.7499 |
| (0.083, 0.083, 0.417) | 0.2732 | 3.0037 | 3.5244 | 4.1630 |
| (0.083, 0.083, 0.333) | 0.2738 | 3.0039 | 3.5370 | 4.1777 |
| (0.417, −0.083, −0.333) | 0.7688 | 3.4776 | 3.6781 | 3.7541 |
| (0.5, 0.417, −0.167) | 0.7684 | 3.5065 | 3.5570 | 3.7890 |
| (0.083, −0.083, −0.417) | 0.2771 | 3.0045 | 3.5353 | 4.1540 |
| (0.417, 0.083, 0.5) | 0.7681 | 3.4619 | 3.6300 | 3.7278 |
| (0.417, 0, 0.417) | 0.7680 | 3.5357 | 3.6523 | 3.7343 |
| (0.5, 0.5, 0.167) | 0.7679 | 3.4869 | 3.5592 | 3.7916 |
| (0.417, 0.083, −0.417) | 0.7679 | 3.4364 | 3.6253 | 3.7518 |
| (0.083, −0.167, −0.417) | 0.2746 | 3.0049 | 3.5865 | 4.1716 |
| (0.5, 0.417, 0.083) | 0.7677 | 3.4894 | 3.5893 | 3.7517 |
| (0.083, 0.167, 0.333) | 0.2718 | 3.0057 | 3.5858 | 4.1767 |
| (0, 0.5, 0.333) | 0.2250 | 3.0060 | 3.4127 | 4.1653 |
| (0.083, −0.167, −0.333) | 0.2779 | 3.0063 | 3.5615 | 4.1601 |
| (0.5, 0.417, −0.083) | 0.7664 | 3.5034 | 3.5743 | 3.7765 |
| (0.083, −0.083, 0.417) | 0.2735 | 3.0064 | 3.4763 | 4.1652 |
| (0.417, 0.083, 0.417) | 0.7663 | 3.4952 | 3.6421 | 3.7182 |
| (0.5, 0.417, 0) | 0.7661 | 3.4969 | 3.5894 | 3.7563 |
| (0.083, −0.25, −0.333) | 0.2733 | 3.0067 | 3.5529 | 4.1982 |
| (0.417, −0.167, −0.417) | 0.7660 | 3.5240 | 3.6609 | 3.7639 |
| (0.083, 0.167, 0.25) | 0.2736 | 3.0068 | 3.5583 | 4.1731 |
| (0.417, 0.083, −0.333) | 0.7658 | 3.4279 | 3.6306 | 3.7766 |
| (0.083, 0, 0.333) | 0.2750 | 3.0070 | 3.4714 | 4.1732 |
| (0.417, −0.083, 0.417) | 0.7657 | 3.5778 | 3.6450 | 3.7547 |
| (0.417, 0, −0.25) | 0.7654 | 3.4479 | 3.6721 | 3.7757 |
| (0.5, 0.5, 0.083) | 0.7654 | 3.4915 | 3.5684 | 3.8128 |
| (0.083, −0.167, 0.5) | 0.2727 | 3.0075 | 3.5467 | 4.1675 |
| (0.417, −0.083, −0.25) | 0.7651 | 3.4531 | 3.6775 | 3.7762 |
| (0.417, −0.167, −0.333) | 0.7650 | 3.4806 | 3.6771 | 3.7585 |
| (0.083, 0.083, 0.5) | 0.2750 | 3.0080 | 3.4750 | 4.1345 |
| (0.5, 0.5, 0) | 0.7645 | 3.4938 | 3.5751 | 3.8218 |
| (0.083, 0, −0.417) | 0.2786 | 3.0085 | 3.4689 | 4.1301 |
| (0.417, −0.167, 0.5) | 0.7642 | 3.5675 | 3.6402 | 3.7751 |
| (0, 0.333, −0.333) | 0.2296 | 3.0087 | 3.3182 | 4.0943 |
| (0.417, 0, 0.333) | 0.7639 | 3.5574 | 3.6521 | 3.7531 |
| (0, 0.333, 0) | 0.2278 | 3.0091 | 3.1063 | 4.2508 |
| (0.083, −0.417, −0.083) | 0.2642 | 3.0091 | 3.1098 | 4.2948 |
| (0.083, 0.167, 0.417) | 0.2721 | 3.0092 | 3.5465 | 4.1475 |
| (0.083, 0.25, 0.25) | 0.2699 | 3.0092 | 3.5442 | 4.1970 |
| (0.083, 0.083, 0.25) | 0.2767 | 3.0094 | 3.5098 | 4.1717 |
| (0.417, 0.083, 0.333) | 0.7631 | 3.5268 | 3.6481 | 3.7355 |
| (0.083, −0.083, −0.333) | 0.2815 | 3.0102 | 3.5089 | 4.1265 |
| (0.417, 0.167, 0.5) | 0.7624 | 3.4354 | 3.5907 | 3.7388 |
| (0.417, 0.083, −0.25) | 0.7623 | 3.4386 | 3.6442 | 3.7903 |
| (0, 0.5, 0.5) | 0.2273 | 3.0105 | 3.6009 | 4.1015 |
| (0.417, 0.167, −0.417) | 0.7618 | 3.4120 | 3.5809 | 3.7744 |
| (0.417, −0.167, −0.25) | 0.7615 | 3.4465 | 3.6645 | 3.7824 |
| (0.417, 0.167, 0.417) | 0.7613 | 3.4689 | 3.6158 | 3.7159 |
| (0.417, −0.083, 0.333) | 0.7609 | 3.5787 | 3.6563 | 3.7605 |
| (0.417, 0, −0.167) | 0.7608 | 3.4574 | 3.6782 | 3.7892 |
| (0.083, 0.5, −0.083) | 0.2615 | 3.0121 | 3.0764 | 4.2958 |
| (0.417, −0.167, 0.417) | 0.7602 | 3.5841 | 3.6479 | 3.7695 |
| (0.417, −0.083, −0.167) | 0.7600 | 3.4435 | 3.6695 | 3.7975 |
| (0.417, 0.167, −0.333) | 0.7596 | 3.4101 | 3.5826 | 3.8037 |
| (0.417, −0.25, −0.417) | 0.7594 | 3.5008 | 3.6592 | 3.7710 |

BoltzTraP2 returned 0.8067 eV for the valence band's top and 2.9661 eV for the conduction band's bottom. Their difference is a gap of 2.159 eV, against 2.246 eV in the run that relaxed the cell, which had rVV10 and other settings. A semilocal gap is too narrow, and a hybrid functional widens it by mixing in exact exchange. In separate runs in our DFT code, the dielectric-dependent hybrid of r²SCAN made this state's gap 1.583 eV wider than r²SCAN did, so for transport the two sides were moved that much further apart. That matters only for carriers that heat excites across it, and leaves the masses as they are.

A series can swing between its points, so 40 further k-points beside the edges were calculated and kept out of the fit:

| k | V1 calculated | V1 fitted | C1 calculated | C1 fitted |
| --- | --- | --- | --- | --- |
| (−0.005, 0.007, 0.35) | 0.2365 | 0.2365 | 2.9747 | 2.9747 |
| (0.026, −0.019, 0.316) | 0.2411 | 0.2411 | 2.9824 | 2.9824 |
| (0.016, 0.047, 0.285) | 0.2396 | 0.2397 | 2.9788 | 2.9789 |
| (0.068, −0.038, 0.206) | 0.2689 | 0.2689 | 3.0156 | 3.0151 |
| (−0.005, 0.007, −0.483) | 0.2323 | 0.2323 | 2.9664 | 2.9664 |
| (0.026, −0.019, 0.482) | 0.2363 | 0.2363 | 2.9699 | 2.9699 |
| (0.016, 0.047, 0.452) | 0.2336 | 0.2336 | 2.9680 | 2.9679 |
| (0.068, −0.038, 0.373) | 0.2611 | 0.2611 | 2.9954 | 2.9954 |
| (−0.005, 0.174, 0.35) | 0.2320 | 0.2320 | 2.9716 | 2.9716 |
| (0.026, 0.148, 0.316) | 0.2369 | 0.2369 | 2.9745 | 2.9744 |
| (0.016, 0.214, 0.285) | 0.2328 | 0.2328 | 2.9755 | 2.9754 |
| (0.068, 0.129, 0.206) | 0.2645 | 0.2643 | 3.0009 | 3.0009 |
| (−0.005, 0.174, −0.483) | 0.2314 | 0.2314 | 2.9801 | 2.9801 |
| (0.026, 0.148, 0.482) | 0.2356 | 0.2355 | 2.9790 | 2.9789 |
| (0.016, 0.214, 0.452) | 0.2316 | 0.2316 | 2.9821 | 2.9819 |
| (0.068, 0.129, 0.373) | 0.2591 | 0.2591 | 2.9931 | 2.9930 |
| (−0.005, 0.341, 0.183) | 0.2263 | 0.2263 | 2.9825 | 2.9819 |
| (0.026, 0.315, 0.149) | 0.2317 | 0.2317 | 2.9862 | 2.9869 |
| (0.016, 0.381, 0.119) | 0.2252 | 0.2252 | 2.9882 | 2.9876 |
| (0.068, 0.295, 0.04) | 0.2576 | 0.2576 | 3.0147 | 3.0174 |
| (0.495, 0.007, 0.183) | 0.7940 | 0.7940 | 3.5577 | 3.5577 |
| (−0.474, −0.019, 0.149) | 0.7894 | 0.7894 | 3.5363 | 3.5360 |
| (−0.484, 0.047, 0.119) | 0.7900 | 0.7900 | 3.5430 | 3.5439 |
| (−0.432, −0.038, 0.04) | 0.7657 | 0.7656 | 3.5298 | 3.5302 |
| (0.495, 0.007, 0.35) | 0.8031 | 0.8031 | 3.5470 | 3.5464 |
| (−0.474, −0.019, 0.316) | 0.7985 | 0.7985 | 3.5135 | 3.5145 |
| (−0.484, 0.047, 0.285) | 0.7993 | 0.7993 | 3.5314 | 3.5340 |
| (−0.432, −0.038, 0.206) | 0.7731 | 0.7731 | 3.4717 | 3.4717 |
| (0.495, 0.007, −0.483) | 0.8068 | 0.8068 | 3.5498 | 3.5501 |
| (−0.474, −0.019, 0.482) | 0.8032 | 0.8032 | 3.5364 | 3.5389 |
| (−0.484, 0.047, 0.452) | 0.8050 | 0.8050 | 3.5530 | 3.5522 |
| (−0.432, −0.038, 0.373) | 0.7807 | 0.7806 | 3.4645 | 3.4657 |
| (0.495, 0.174, 0.35) | 0.7972 | 0.7972 | 3.5669 | 3.5631 |
| (−0.474, 0.148, 0.316) | 0.7954 | 0.7954 | 3.5332 | 3.5443 |
| (−0.484, 0.214, 0.285) | 0.7912 | 0.7911 | 3.5273 | 3.5382 |
| (−0.432, 0.129, 0.206) | 0.7718 | 0.7718 | 3.4590 | 3.4625 |
| (0.495, 0.174, −0.483) | 0.7986 | 0.7986 | 3.5317 | 3.5336 |
| (−0.474, 0.148, 0.482) | 0.7980 | 0.7980 | 3.5731 | 3.5609 |
| (−0.484, 0.214, 0.452) | 0.7950 | 0.7950 | 3.5683 | 3.5602 |
| (−0.432, 0.129, 0.373) | 0.7793 | 0.7792 | 3.5154 | 3.5180 |

Over all the bands, weighted by how near each level is to its edge, the root mean square miss is 0.5 meV. The series doesn't overshoot the calculated edges.

#### Valleys and band edges

A valley is a minimum of a band's distance from the gap. Minima with a barrier of under 15 meV between them count as one valley, which is placed at a point of symmetry if it holds one, and its depth is that of its lowest point. These lie within 0.3 eV of their edge. Copies are those that symmetry makes, less any that are joined in that way, and more copies or bands hold more carriers at the same energy.

| Carriers | k | Depth (eV) | Copies | Bands |
| --- | --- | --- | --- | --- |
| holes | (0.5, 0, 0.5) | 0.000 | 1 | 1 |
| electrons | (0, 0, 0.5) | 0.000 | 1 | 1 |
| electrons | (0, 0.5, 0) | 0.073 | 1 | 1 |

The highest valence band is 0.59 eV wide among the calculated points, and the lowest conduction band 0.62 eV.

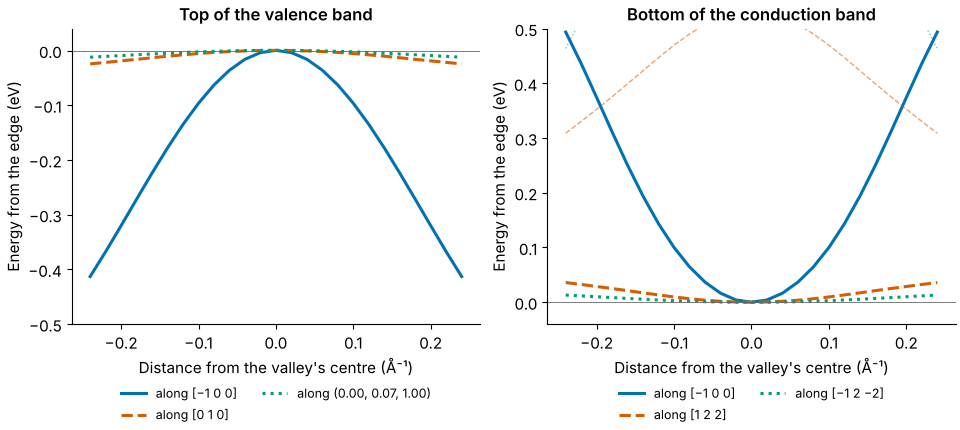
The interpolated bands of state S2 of KRb4Mg9Au4H27 (S5) near each edge, in r²SCAN, along the three principal axes of that side's conductivity. Thick lines are the band at the edge, and thin ones any of the next three that come into view. The two panels have their own scales.

The band at the holes' edge, in eV from that edge, through k = (0.5, 0, 0.5):

| Distance (Å⁻¹) | Along [−1 0 0] | Along [0 1 0] | Along (0.00, 0.07, 1.00) |
| --- | --- | --- | --- |
| −0.24 | −0.4131 | −0.0244 | −0.0122 |
| −0.22 | −0.3677 | −0.0217 | −0.0107 |
| −0.20 | −0.3201 | −0.0189 | −0.0092 |
| −0.18 | −0.2718 | −0.0161 | −0.0077 |
| −0.16 | −0.2239 | −0.0132 | −0.0063 |
| −0.14 | −0.1779 | −0.0104 | −0.0049 |
| −0.12 | −0.1350 | −0.0079 | −0.0036 |
| −0.10 | −0.0964 | −0.0055 | −0.0024 |
| −0.08 | −0.0630 | −0.0035 | −0.0015 |
| −0.06 | −0.0360 | −0.0019 | −0.0007 |
| −0.04 | −0.0160 | −0.0007 | −0.0001 |
| −0.02 | −0.0038 | 0.0001 | 0.0002 |
| 0.00 | 0.0003 | 0.0003 | 0.0003 |
| 0.02 | −0.0038 | 0.0001 | 0.0002 |
| 0.04 | −0.0160 | −0.0007 | −0.0001 |
| 0.06 | −0.0360 | −0.0019 | −0.0007 |
| 0.08 | −0.0630 | −0.0035 | −0.0015 |
| 0.10 | −0.0964 | −0.0055 | −0.0024 |
| 0.12 | −0.1350 | −0.0079 | −0.0036 |
| 0.14 | −0.1779 | −0.0104 | −0.0049 |
| 0.16 | −0.2239 | −0.0132 | −0.0063 |
| 0.18 | −0.2718 | −0.0161 | −0.0077 |
| 0.20 | −0.3201 | −0.0189 | −0.0092 |
| 0.22 | −0.3677 | −0.0217 | −0.0107 |
| 0.24 | −0.4131 | −0.0244 | −0.0122 |

Its rise is its mean move away from the gap at ±0.04 Å⁻¹, and a parabola has m/mₑ = 3.81 eV Å² × k² over that rise. These masses are the fitted series' at this one point, and the next section's average over all the warm carriers. A rise that is smaller than the fit's miss of 0.5 meV gives only a rough one.

| Along | Rise (meV) | Mass (mₑ) |
| --- | --- | --- |
| [−1 0 0] | 16.30 | 0.37 |
| [0 1 0] | 1.00 | 6.1 |
| (0.00, 0.07, 1.00) | 0.40 | 15 |

The band at the electrons' edge, in eV from that edge, through k = (0, 0, 0.5):

| Distance (Å⁻¹) | Along [−1 0 0] | Along [1 2 2] | Along [−1 2 −2] |
| --- | --- | --- | --- |
| −0.24 | 0.4937 | 0.0360 | 0.0131 |
| −0.22 | 0.4361 | 0.0324 | 0.0116 |
| −0.20 | 0.3740 | 0.0287 | 0.0100 |
| −0.18 | 0.3110 | 0.0250 | 0.0084 |
| −0.16 | 0.2501 | 0.0211 | 0.0069 |
| −0.14 | 0.1936 | 0.0171 | 0.0054 |
| −0.12 | 0.1432 | 0.0133 | 0.0041 |
| −0.10 | 0.1000 | 0.0096 | 0.0029 |
| −0.08 | 0.0645 | 0.0064 | 0.0019 |
| −0.06 | 0.0367 | 0.0037 | 0.0010 |
| −0.04 | 0.0165 | 0.0017 | 0.0004 |
| −0.02 | 0.0041 | 0.0004 | 0.0001 |
| 0.00 | 0.0000 | 0.0000 | 0.0000 |
| 0.02 | 0.0041 | 0.0004 | 0.0001 |
| 0.04 | 0.0165 | 0.0017 | 0.0004 |
| 0.06 | 0.0367 | 0.0037 | 0.0010 |
| 0.08 | 0.0645 | 0.0064 | 0.0019 |
| 0.10 | 0.1000 | 0.0096 | 0.0029 |
| 0.12 | 0.1432 | 0.0133 | 0.0041 |
| 0.14 | 0.1936 | 0.0171 | 0.0054 |
| 0.16 | 0.2501 | 0.0211 | 0.0069 |
| 0.18 | 0.3110 | 0.0250 | 0.0084 |
| 0.20 | 0.3740 | 0.0287 | 0.0100 |
| 0.22 | 0.4361 | 0.0324 | 0.0116 |
| 0.24 | 0.4937 | 0.0360 | 0.0131 |

Its rises and masses are found in the same way. A rise that is smaller than the fit's miss gives only a rough mass.

| Along | Rise (meV) | Mass (mₑ) |
| --- | --- | --- |
| [−1 0 0] | 16.50 | 0.37 |
| [1 2 2] | 1.70 | 3.6 |
| [−1 2 −2] | 0.40 | 15 |

#### Effective masses

The mass that counts for conduction averages over every valley and band that the carriers occupy. With one time τ between collisions, σ = ne²τ/m, so the calculated σ/τ and n give the tensor 1/m without any knowledge of τ.

For holes at 300 K, BoltzTraP2 returned these densities and conductivities, with σ/τ in 10¹⁶ S/(m s):

| Fermi level into the band (eV) | Holes per cm³ | xx | xy | xz | yy | yz | zz |
| --- | --- | --- | --- | --- | --- | --- | --- |
| −0.250 | 1.11×10¹⁶ | 0.0788 | −0.0001 | 0.0001 | 0.0013 | −0.0001 | 0.0004 |
| −0.230 | 2.41×10¹⁶ | 0.1708 | −0.0003 | 0.0001 | 0.0028 | −0.0001 | 0.0008 |
| −0.210 | 5.22×10¹⁶ | 0.3703 | −0.0007 | 0.0003 | 0.0060 | −0.0003 | 0.0017 |
| −0.190 | 1.13×10¹⁷ | 0.8025 | −0.0015 | 0.0006 | 0.0130 | −0.0007 | 0.0036 |
| −0.170 | 2.45×10¹⁷ | 1.7390 | −0.0033 | 0.0013 | 0.0282 | −0.0014 | 0.0079 |
| −0.150 | 5.31×10¹⁷ | 3.7670 | −0.0070 | 0.0028 | 0.0611 | −0.0031 | 0.0171 |
| −0.130 | 1.15×10¹⁸ | 8.1539 | −0.0152 | 0.0061 | 0.1321 | −0.0068 | 0.0369 |
| −0.110 | 2.48×10¹⁸ | 17.6210 | −0.0328 | 0.0132 | 0.2848 | −0.0146 | 0.0795 |
| −0.090 | 5.35×10¹⁸ | 37.9467 | −0.0700 | 0.0283 | 0.6101 | −0.0314 | 0.1701 |
| −0.070 | 1.14×10¹⁹ | 81.1156 | −0.1470 | 0.0597 | 1.2895 | −0.0667 | 0.3586 |
| −0.050 | 2.41×10¹⁹ | 170.7710 | −0.2986 | 0.1226 | 2.6510 | −0.1386 | 0.7338 |
| −0.030 | 4.94×10¹⁹ | 348.9640 | −0.5684 | 0.2379 | 5.1639 | −0.2758 | 1.4169 |
| −0.010 | 9.60×10¹⁹ | 676.2150 | −0.9687 | 0.4172 | 9.1427 | −0.5067 | 2.4739 |

Between those rows, the 1.0×10¹⁷ holes per cm³ of a net doping of 10¹⁷ have this σ/τ, in the same unit:

```
    0.7094    -0.0013     0.0005
   -0.0013     0.0115    -0.0006
    0.0005    -0.0006     0.0032
```

Dividing by ne²/mₑ = 0.2818, also in that unit, gives 1/m in 1/mₑ:

```
    2.517    -0.005     0.002
   -0.005     0.041    -0.002
    0.002    -0.002     0.011
```

Its principal masses are 0.40 along [1 0 0], 24 along [0 1 0] and over 30 along (0.00, 0.07, 1.00). The conductivity mass of grains side by side is their harmonic mean, 1.17 mₑ. The Fermi level lies 0.193 eV from the edge, inside the gap, where one parabolic band of free electrons would hold 1.43×10¹⁶ per cm³. The density-of-states mass is therefore (1.00×10¹⁷/1.43×10¹⁶)^(2/3) = 3.66 mₑ.

With four different tenths of the k-points left out of the fit, though never the two at the edges, the conductivity mass is 1.168, 1.168, 1.168 and 1.168. Its largest change, 1.5×10⁻⁴ mₑ, is taken as the error from the sampling.

For electrons at 300 K, BoltzTraP2 returned these densities and conductivities, with σ/τ in 10¹⁶ S/(m s):

| Fermi level into the band (eV) | Electrons per cm³ | xx | xy | xz | yy | yz | zz |
| --- | --- | --- | --- | --- | --- | --- | --- |
| −0.240 | 1.39×10¹⁶ | 0.0836 | 0.0006 | −0.0006 | 0.0026 | 0.0008 | 0.0033 |
| −0.220 | 3.01×10¹⁶ | 0.1812 | 0.0014 | −0.0012 | 0.0056 | 0.0018 | 0.0072 |
| −0.200 | 6.53×10¹⁶ | 0.3927 | 0.0030 | −0.0027 | 0.0121 | 0.0040 | 0.0156 |
| −0.180 | 1.42×10¹⁷ | 0.8510 | 0.0065 | −0.0058 | 0.0263 | 0.0086 | 0.0337 |
| −0.160 | 3.07×10¹⁷ | 1.8439 | 0.0140 | −0.0126 | 0.0570 | 0.0186 | 0.0731 |
| −0.140 | 6.64×10¹⁷ | 3.9933 | 0.0304 | −0.0272 | 0.1233 | 0.0401 | 0.1582 |
| −0.120 | 1.44×10¹⁸ | 8.6392 | 0.0656 | −0.0589 | 0.2667 | 0.0866 | 0.3421 |
| −0.100 | 3.10×10¹⁸ | 18.6489 | 0.1415 | −0.1272 | 0.5751 | 0.1858 | 0.7375 |
| −0.080 | 6.67×10¹⁸ | 40.0652 | 0.3033 | −0.2739 | 1.2324 | 0.3938 | 1.5798 |
| −0.060 | 1.42×10¹⁹ | 85.2256 | 0.6417 | −0.5853 | 2.6082 | 0.8138 | 3.3397 |
| −0.040 | 2.97×10¹⁹ | 177.7110 | 1.3227 | −1.2308 | 5.3839 | 1.5951 | 6.8758 |
| −0.020 | 6.01×10¹⁹ | 357.0220 | 2.5951 | −2.5061 | 10.6196 | 2.8073 | 13.4764 |

Between those rows, the 1.0×10¹⁷ electrons per cm³ of a net doping of 10¹⁷ have this σ/τ, in the same unit:

```
    0.6011     0.0046    -0.0041
    0.0046     0.0186     0.0061
   -0.0041     0.0061     0.0238
```

Dividing by ne²/mₑ = 0.2818, also in that unit, gives 1/m in 1/mₑ:

```
    2.133     0.016    -0.015
    0.016     0.066     0.021
   -0.015     0.021     0.085
```

Its principal masses are 0.47 along [1 0 0], 10 along [1 2 2] and 19 along [−1 2 −2]. The conductivity mass of grains side by side is their harmonic mean, 1.31 mₑ. The Fermi level lies 0.189 eV from the edge, inside the gap, where one parabolic band of free electrons would hold 1.68×10¹⁶ per cm³. The density-of-states mass is therefore (1.00×10¹⁷/1.68×10¹⁶)^(2/3) = 3.29 mₑ.

With four different tenths of the k-points left out of the fit, though never the two at the edges, the conductivity mass is 1.312, 1.310, 1.315 and 1.307. Its largest change, 0.0064 mₑ, is taken as the error from the sampling. BoltzTraP2's four fits and sums, for both carriers, took 13 s on 4 CPUs (AMD EPYC).

Hotter carriers reach further from the edge, where a band is no longer a parabola and other valleys begin:

| Carriers | T (K) | Lightest | Middle | Heaviest | Conductivity mass | Density-of-states mass |
| --- | --- | --- | --- | --- | --- | --- |
| holes | 300 | 0.397 | 24.4 | over 30 | 1.17 | 3.66 |
| holes | 600 | 0.421 | over 30 | over 30 | 1.25 | 2.97 |
| holes | 900 | 0.449 | over 30 | over 30 | 1.34 | 2.50 |
| electrons | 300 | 0.469 | 10.1 | 19.4 | 1.31 | 3.29 |
| electrons | 600 | 0.516 | 8.47 | 16.6 | 1.42 | 2.94 |
| electrons | 900 | 0.560 | 5.24 | 17.9 | 1.48 | 2.62 |

#### The undoped crystal

A band holds carriers as N = 2(m kT/2πħ²)^(3/2) levels at its edge would, with m the density-of-states mass above. Heat then excites nᵢ = √(N_c N_v) exp(−E_g/2kT) of each kind. The gap is 2.159 + 1.583 = 3.742 eV, with the correction from the dielectric-dependent hybrid of r²SCAN, and is kept at its value for atoms at rest. Hybrids differ in how much exact exchange they mix in, and so in the gap. In the calculation of this polymorph's optics, HSE06 widens it by 2.641 − 2.096 = 0.545 eV. That would multiply nᵢ at 300 K by exp((1.583 − 0.545) eV/2kT), which is about 5.2×10⁸, and shows how uncertain nᵢ is.

| T (K) | N_c (per cm³) | N_v (per cm³) | E_g/2kT | nᵢ (per cm³) | Fermi level above the valence top (eV) |
| --- | --- | --- | --- | --- | --- |
| 300 | 1.50×10²⁰ | 1.76×10²⁰ | 72.38 | 5.96×10⁻¹² | 1.873 |
| 600 | 3.57×10²⁰ | 3.63×10²⁰ | 36.19 | 69000 | 1.872 |
| 900 | 5.53×10²⁰ | 5.15×10²⁰ | 24.13 | 1.77×10¹⁰ | 1.868 |

#### Limits

A mass's error bar is its largest change when a tenth of the k-points is left out of the fit. That covers the sampling alone, and not the functional or the model. Along [0 1 0] and (0.00, 0.00, 1.00) the holes' mass is over 3, so their motion that way would be by hopping, and band transport's values along it aren't to be believed. Along [1 1 2] and (0.00, 0.97, −0.24) the electrons' mass is over 3, so their motion that way would be by hopping, and band transport's values along it aren't to be believed. Spin–orbit coupling is left out of S5 and S2, though heavy elements make up much of a band edge in the run that relaxed the cell, so that side's mass is uncertain. No Boltzmann mobility of S5 is given. It would need the static permittivity and the elastic constants of this cell from DFT. Whether the crystal can be doped is a question for its defects.

## Thermoelectric transport

The bands are VASP's, in r²SCAN, with a Hubbard U where the polymorph has one.

### Thermoelectric transport in KRb4Mg9Au4H27 (S5)

State S5 stands for the polymorph. Values are also given for S2, which has no share of its own. The bands, and any rates of scattering, are those of the calculation of the carriers.

### Ordering S5

#### From the bands alone

The Seebeck coefficient S is the mean entropy that a carrier takes with it, over its charge. It depends on how the time between collisions changes with energy, and not on its size, so with few carriers, all of one kind, the bands nearly settle it. Rigid bands are filled to each doping. Two simple models show how much it hangs on the scattering: one time for all carriers, and a rate in proportion to the density of states, as sound waves give. σ/τ is the conductivity for each second of that one time. A mean S is tr(σS)/tr σ, in which each direction counts by its conductivity, so off-diagonal terms can put it outside the three entries shown. The second model's rate can turn the sign of S, which is that model's doing and no prediction. Where heat excites about as many carriers as the doping gives, electrons and holes cancel in S, which then hangs on the gap and on the ratio of their times.

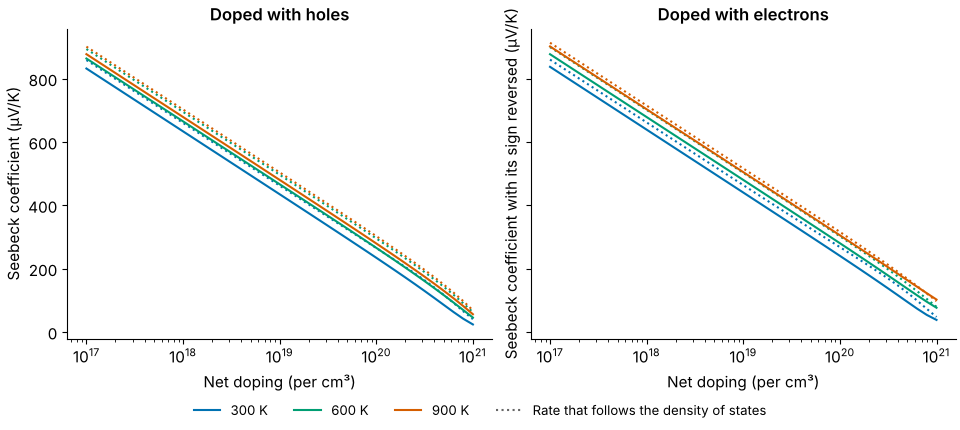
The Seebeck coefficient of state S5 of KRb4Mg9Au4H27 from its bands alone, for grains side by side. Solid lines give every carrier the same time between collisions, and dotted ones a rate of scattering in proportion to the density of states.

With holes, BoltzTraP2's sums give the following, with S in μV/K:

| T (K) | Net doping per cm³ | Fermi level into the band (eV) | S xx | S yy | S zz | Mean S | Mean S in the second model | σ/τ (S/(m s)) |
| --- | --- | --- | --- | --- | --- | --- | --- | --- |
| 300 | 10¹⁷ | −0.198 | +833 | +754 | +746 | +832 | +859 | 2.24×10¹⁵ |
| 300 | 3×10¹⁷ | −0.170 | +739 | +660 | +652 | +737 | +764 | 6.72×10¹⁵ |
| 300 | 10¹⁸ | −0.139 | +635 | +556 | +548 | +634 | +660 | 2.24×10¹⁶ |
| 300 | 3×10¹⁸ | −0.110 | +540 | +461 | +453 | +539 | +566 | 6.72×10¹⁶ |
| 300 | 10¹⁹ | −0.079 | +436 | +357 | +349 | +435 | +462 | 2.24×10¹⁷ |
| 300 | 3×10¹⁹ | −0.049 | +341 | +261 | +254 | +340 | +368 | 6.70×10¹⁷ |
| 300 | 10²⁰ | −0.014 | +235 | +152 | +147 | +234 | +265 | 2.22×10¹⁸ |
| 300 | 3×10²⁰ | +0.027 | +135 | +45 | +44 | +134 | +168 | 6.53×10¹⁸ |
| 300 | 10²¹ | +0.145 | +24 | −37 | −37 | +24 | +40 | 1.90×10¹⁹ |
| 600 | 10¹⁷ | −0.430 | +864 | +786 | +784 | +864 | +894 | 2.09×10¹⁵ |
| 600 | 3×10¹⁷ | −0.373 | +770 | +692 | +690 | +769 | +799 | 6.28×10¹⁵ |
| 600 | 10¹⁸ | −0.311 | +666 | +588 | +586 | +665 | +695 | 2.09×10¹⁶ |
| 600 | 3×10¹⁸ | −0.254 | +571 | +493 | +491 | +570 | +600 | 6.28×10¹⁶ |
| 600 | 10¹⁹ | −0.191 | +467 | +389 | +387 | +466 | +496 | 2.09×10¹⁷ |
| 600 | 3×10¹⁹ | −0.133 | +372 | +293 | +291 | +371 | +401 | 6.27×10¹⁷ |
| 600 | 10²⁰ | −0.066 | +266 | +186 | +185 | +266 | +295 | 2.08×10¹⁸ |
| 600 | 3×10²⁰ | +0.006 | +166 | +81 | +81 | +166 | +194 | 6.09×10¹⁸ |
| 600 | 10²¹ | +0.152 | +46 | −36 | −36 | +45 | +62 | 1.77×10¹⁹ |
| 900 | 10¹⁷ | −0.670 | +878 | +805 | +804 | +877 | +901 | 1.95×10¹⁵ |
| 900 | 3×10¹⁷ | −0.585 | +783 | +710 | +710 | +783 | +806 | 5.85×10¹⁵ |
| 900 | 10¹⁸ | −0.491 | +679 | +607 | +606 | +679 | +703 | 1.95×10¹⁶ |
| 900 | 3×10¹⁸ | −0.406 | +585 | +512 | +511 | +584 | +608 | 5.85×10¹⁶ |
| 900 | 10¹⁹ | −0.312 | +481 | +408 | +407 | +480 | +504 | 1.95×10¹⁷ |
| 900 | 3×10¹⁹ | −0.225 | +385 | +312 | +312 | +385 | +409 | 5.83×10¹⁷ |
| 900 | 10²⁰ | −0.126 | +280 | +206 | +205 | +279 | +303 | 1.93×10¹⁸ |
| 900 | 3×10²⁰ | −0.024 | +180 | +103 | +103 | +179 | +201 | 5.64×10¹⁸ |
| 900 | 10²¹ | +0.153 | +56 | −20 | −20 | +56 | +68 | 1.61×10¹⁹ |

With four different tenths of the k-points left out of the fit, the mean S at 300 K and 10¹⁹ holes per cm³ is +434.9, +434.9, +434.9 and +434.9.

With electrons, BoltzTraP2's sums give the following, with S in μV/K:

| T (K) | Net doping per cm³ | Fermi level into the band (eV) | S xx | S yy | S zz | Mean S | Mean S in the second model | σ/τ (S/(m s)) |
| --- | --- | --- | --- | --- | --- | --- | --- | --- |
| 300 | 10¹⁷ | −0.199 | −840 | −797 | −768 | −837 | −860 | 1.97×10¹⁵ |
| 300 | 3×10¹⁷ | −0.170 | −745 | −702 | −673 | −743 | −765 | 5.91×10¹⁵ |
| 300 | 10¹⁸ | −0.139 | −641 | −598 | −569 | −639 | −662 | 1.97×10¹⁶ |
| 300 | 3×10¹⁸ | −0.111 | −547 | −504 | −475 | −544 | −567 | 5.91×10¹⁶ |
| 300 | 10¹⁹ | −0.079 | −443 | −400 | −371 | −440 | −464 | 1.97×10¹⁷ |
| 300 | 3×10¹⁹ | −0.050 | −348 | −306 | −276 | −345 | −370 | 5.89×10¹⁷ |
| 300 | 10²⁰ | −0.015 | −242 | −206 | −171 | −240 | −268 | 1.95×10¹⁸ |
| 300 | 3×10²⁰ | +0.025 | −143 | −131 | −78 | −142 | −173 | 5.70×10¹⁸ |
| 300 | 10²¹ | +0.129 | −33 | −157 | −162 | −38 | −47 | 1.74×10¹⁹ |
| 600 | 10¹⁷ | −0.433 | −874 | −965 | −905 | −877 | −900 | 1.86×10¹⁵ |
| 600 | 3×10¹⁷ | −0.376 | −780 | −871 | −811 | −782 | −805 | 5.57×10¹⁵ |
| 600 | 10¹⁸ | −0.314 | −676 | −767 | −707 | −679 | −701 | 1.86×10¹⁶ |
| 600 | 3×10¹⁸ | −0.257 | −581 | −673 | −613 | −584 | −606 | 5.57×10¹⁶ |
| 600 | 10¹⁹ | −0.194 | −477 | −569 | −509 | −480 | −503 | 1.85×10¹⁷ |
| 600 | 3×10¹⁹ | −0.136 | −382 | −476 | −417 | −385 | −407 | 5.55×10¹⁷ |
| 600 | 10²⁰ | −0.069 | −277 | −377 | −320 | −280 | −302 | 1.84×10¹⁸ |
| 600 | 3×10²⁰ | +0.001 | −178 | −293 | −248 | −183 | −202 | 5.45×10¹⁸ |
| 600 | 10²¹ | +0.132 | −65 | −193 | −201 | −76 | −79 | 1.72×10¹⁹ |
| 900 | 10¹⁷ | −0.676 | −893 | −1014 | −993 | −902 | −913 | 1.79×10¹⁵ |
| 900 | 3×10¹⁷ | −0.591 | −799 | −919 | −898 | −807 | −819 | 5.36×10¹⁵ |
| 900 | 10¹⁸ | −0.498 | −695 | −816 | −795 | −703 | −715 | 1.79×10¹⁶ |
| 900 | 3×10¹⁸ | −0.412 | −600 | −721 | −700 | −609 | −620 | 5.36×10¹⁶ |
| 900 | 10¹⁹ | −0.319 | −496 | −617 | −597 | −505 | −516 | 1.79×10¹⁷ |
| 900 | 3×10¹⁹ | −0.232 | −401 | −523 | −503 | −410 | −421 | 5.35×10¹⁷ |
| 900 | 10²⁰ | −0.134 | −296 | −419 | −403 | −305 | −316 | 1.78×10¹⁸ |
| 900 | 3×10²⁰ | −0.033 | −199 | −323 | −317 | −209 | −217 | 5.27×10¹⁸ |
| 900 | 10²¹ | +0.126 | −87 | −199 | −216 | −102 | −97 | 1.68×10¹⁹ |

With four different tenths of the k-points left out of the fit, the mean S at 300 K and 10¹⁹ electrons per cm³ is −440.6, −440.3, −439.7 and −440.3.

### Ordering S2

#### From the bands alone

The Seebeck coefficient S is the mean entropy that a carrier takes with it, over its charge. It depends on how the time between collisions changes with energy, and not on its size, so with few carriers, all of one kind, the bands nearly settle it. Rigid bands are filled to each doping. Two simple models show how much it hangs on the scattering: one time for all carriers, and a rate in proportion to the density of states, as sound waves give. σ/τ is the conductivity for each second of that one time. A mean S is tr(σS)/tr σ, in which each direction counts by its conductivity, so off-diagonal terms can put it outside the three entries shown. The second model's rate can turn the sign of S, which is that model's doing and no prediction. Where heat excites about as many carriers as the doping gives, electrons and holes cancel in S, which then hangs on the gap and on the ratio of their times.

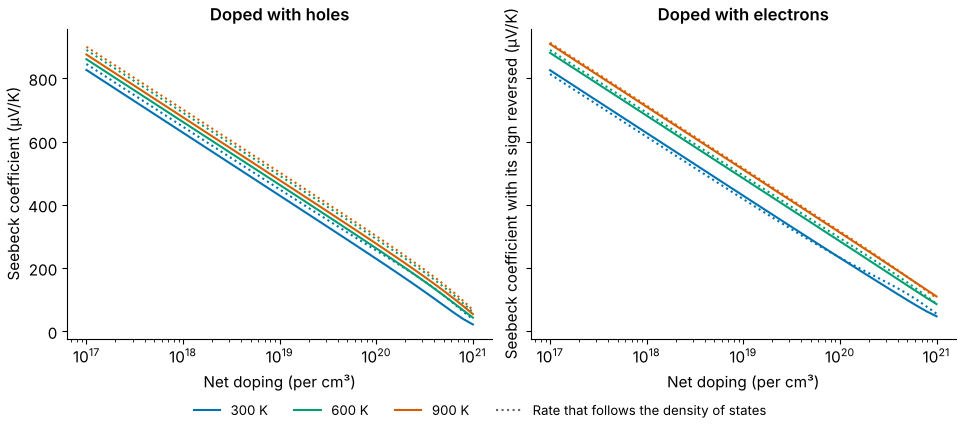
The Seebeck coefficient of state S2 of KRb4Mg9Au4H27 (S5) from its bands alone, for grains side by side. Solid lines give every carrier the same time between collisions, and dotted ones a rate of scattering in proportion to the density of states.

With holes, BoltzTraP2's sums give the following, with S in μV/K:

| T (K) | Net doping per cm³ | Fermi level into the band (eV) | S xx | S yy | S zz | Mean S | Mean S in the second model | σ/τ (S/(m s)) |
| --- | --- | --- | --- | --- | --- | --- | --- | --- |
| 300 | 10¹⁷ | −0.193 | +828 | +748 | +741 | +826 | +845 | 2.41×10¹⁵ |
| 300 | 3×10¹⁷ | −0.165 | +733 | +654 | +647 | +732 | +750 | 7.24×10¹⁵ |
| 300 | 10¹⁸ | −0.134 | +630 | +550 | +543 | +628 | +647 | 2.41×10¹⁶ |
| 300 | 3×10¹⁸ | −0.105 | +535 | +455 | +448 | +533 | +552 | 7.24×10¹⁶ |
| 300 | 10¹⁹ | −0.074 | +431 | +351 | +344 | +429 | +449 | 2.41×10¹⁷ |
| 300 | 3×10¹⁹ | −0.044 | +336 | +255 | +249 | +334 | +356 | 7.22×10¹⁷ |
| 300 | 10²⁰ | −0.009 | +231 | +147 | +141 | +229 | +256 | 2.39×10¹⁸ |
| 300 | 3×10²⁰ | +0.034 | +131 | +39 | +38 | +130 | +163 | 7.00×10¹⁸ |
| 300 | 10²¹ | +0.157 | +22 | −38 | −40 | +22 | +38 | 2.02×10¹⁹ |
| 600 | 10¹⁷ | −0.424 | +861 | +781 | +779 | +860 | +890 | 2.26×10¹⁵ |
| 600 | 3×10¹⁷ | −0.367 | +766 | +687 | +684 | +766 | +795 | 6.77×10¹⁵ |
| 600 | 10¹⁸ | −0.305 | +663 | +583 | +580 | +662 | +691 | 2.25×10¹⁶ |
| 600 | 3×10¹⁸ | −0.248 | +568 | +488 | +486 | +567 | +596 | 6.76×10¹⁶ |
| 600 | 10¹⁹ | −0.185 | +464 | +384 | +382 | +463 | +493 | 2.25×10¹⁷ |
| 600 | 3×10¹⁹ | −0.127 | +369 | +288 | +286 | +368 | +397 | 6.75×10¹⁷ |
| 600 | 10²⁰ | −0.059 | +263 | +181 | +179 | +262 | +292 | 2.23×10¹⁸ |
| 600 | 3×10²⁰ | +0.014 | +163 | +76 | +75 | +162 | +191 | 6.55×10¹⁸ |
| 600 | 10²¹ | +0.165 | +44 | −37 | −42 | +43 | +61 | 1.90×10¹⁹ |
| 900 | 10¹⁷ | −0.663 | +876 | +801 | +799 | +875 | +899 | 2.11×10¹⁵ |
| 900 | 3×10¹⁷ | −0.578 | +781 | +706 | +704 | +780 | +805 | 6.32×10¹⁵ |
| 900 | 10¹⁸ | −0.484 | +677 | +602 | +601 | +677 | +701 | 2.11×10¹⁶ |
| 900 | 3×10¹⁸ | −0.399 | +582 | +508 | +506 | +582 | +606 | 6.32×10¹⁶ |
| 900 | 10¹⁹ | −0.305 | +478 | +404 | +402 | +478 | +502 | 2.11×10¹⁷ |
| 900 | 3×10¹⁹ | −0.218 | +383 | +308 | +306 | +383 | +407 | 6.30×10¹⁷ |
| 900 | 10²⁰ | −0.119 | +278 | +201 | +200 | +277 | +301 | 2.08×10¹⁸ |
| 900 | 3×10²⁰ | −0.015 | +178 | +99 | +97 | +177 | +200 | 6.09×10¹⁸ |
| 900 | 10²¹ | +0.167 | +55 | −17 | −23 | +55 | +68 | 1.74×10¹⁹ |

With four different tenths of the k-points left out of the fit, the mean S at 300 K and 10¹⁹ holes per cm³ is +429.3, +429.3, +429.3 and +429.3.

With electrons, BoltzTraP2's sums give the following, with S in μV/K:

| T (K) | Net doping per cm³ | Fermi level into the band (eV) | S xx | S yy | S zz | Mean S | Mean S in the second model | σ/τ (S/(m s)) |
| --- | --- | --- | --- | --- | --- | --- | --- | --- |
| 300 | 10¹⁷ | −0.189 | −826 | −848 | −820 | −825 | −813 | 2.14×10¹⁵ |
| 300 | 3×10¹⁷ | −0.161 | −732 | −754 | −725 | −731 | −719 | 6.43×10¹⁵ |
| 300 | 10¹⁸ | −0.129 | −628 | −650 | −622 | −627 | −615 | 2.14×10¹⁶ |
| 300 | 3×10¹⁸ | −0.101 | −533 | −555 | −527 | −532 | −521 | 6.43×10¹⁶ |
| 300 | 10¹⁹ | −0.069 | −430 | −452 | −424 | −429 | −418 | 2.14×10¹⁷ |
| 300 | 3×10¹⁹ | −0.040 | −335 | −360 | −330 | −335 | −327 | 6.39×10¹⁷ |
| 300 | 10²⁰ | −0.004 | −233 | −264 | −228 | −232 | −233 | 2.09×10¹⁸ |
| 300 | 3×10²⁰ | +0.037 | −139 | −189 | −141 | −141 | −156 | 6.04×10¹⁸ |
| 300 | 10²¹ | +0.133 | −39 | −106 | −98 | −48 | −56 | 1.89×10¹⁹ |
| 600 | 10¹⁷ | −0.423 | −874 | −943 | −909 | −880 | −889 | 1.99×10¹⁵ |
| 600 | 3×10¹⁷ | −0.366 | −779 | −848 | −815 | −786 | −795 | 5.97×10¹⁵ |
| 600 | 10¹⁸ | −0.304 | −675 | −744 | −711 | −682 | −691 | 1.99×10¹⁶ |
| 600 | 3×10¹⁸ | −0.247 | −581 | −650 | −616 | −587 | −596 | 5.96×10¹⁶ |
| 600 | 10¹⁹ | −0.184 | −477 | −546 | −513 | −483 | −493 | 1.99×10¹⁷ |
| 600 | 3×10¹⁹ | −0.126 | −382 | −452 | −419 | −389 | −398 | 5.95×10¹⁷ |
| 600 | 10²⁰ | −0.060 | −278 | −348 | −317 | −285 | −295 | 1.97×10¹⁸ |
| 600 | 3×10²⁰ | +0.011 | −181 | −254 | −229 | −189 | −200 | 5.82×10¹⁸ |
| 600 | 10²¹ | +0.133 | −73 | −145 | −152 | −86 | −87 | 1.87×10¹⁹ |
| 900 | 10¹⁷ | −0.668 | −897 | −969 | −959 | −908 | −912 | 1.91×10¹⁵ |
| 900 | 3×10¹⁷ | −0.583 | −803 | −874 | −864 | −814 | −818 | 5.73×10¹⁵ |
| 900 | 10¹⁸ | −0.490 | −699 | −770 | −760 | −710 | −714 | 1.91×10¹⁶ |
| 900 | 3×10¹⁸ | −0.404 | −604 | −676 | −666 | −615 | −619 | 5.73×10¹⁶ |
| 900 | 10¹⁹ | −0.311 | −500 | −572 | −562 | −511 | −515 | 1.91×10¹⁷ |
| 900 | 3×10¹⁹ | −0.224 | −405 | −477 | −468 | −416 | −421 | 5.72×10¹⁷ |
| 900 | 10²⁰ | −0.126 | −301 | −373 | −365 | −312 | −316 | 1.90×10¹⁸ |
| 900 | 3×10²⁰ | −0.027 | −204 | −277 | −275 | −217 | −219 | 5.63×10¹⁸ |
| 900 | 10²¹ | +0.124 | −95 | −162 | −177 | −111 | −105 | 1.80×10¹⁹ |

With four different tenths of the k-points left out of the fit, the mean S at 300 K and 10¹⁹ electrons per cm³ is −428.4, −428.6, −428.6 and −428.1.

#### Limits

The error bar on a Seebeck coefficient from the bands alone is its largest change when a tenth of the k-points is left out of the fit. That covers the sampling alone, and not the functional or the model. Along [0 1 0] and (0.00, 0.00, 1.00) the holes' mass is over 3, so their motion that way would be by hopping, and band transport's values along it aren't to be believed. Along [1 1 2] and (0.00, 0.97, −0.24) the electrons' mass is over 3, so their motion that way would be by hopping, and band transport's values along it aren't to be believed. Spin–orbit coupling is left out of S5 and S2, though heavy elements make up much of a band edge in the run that relaxed the cell, so that side's mass is uncertain. No power factor of S5 is given. It would need the static permittivity and the elastic constants of this cell from DFT. The bands are taken as rigid, and as they are at 0 K. Whether the crystal can be doped so far, or survives these temperatures, isn't decided here.
